# Simulated properties of Fr3Pd5, polymorph S116

Fr3Pd5 is treated as an alloy, with no charges. A structure search gave the polymorphs and their orderings their names. “The learned potential” is the interatomic potential of that search. PET-MAD and PET-OMat are open learned potentials, and are named wherever they're used. These logs supplement a report on the compound, whose other calculations supply the inputs that aren't derived here.

S116, an ordered state, as partly relaxed in r²SCAN+rVV10 with no U, in fractional coordinates:
P1; a 4.542, b 10.814, c 12.866, α 66.5, β 80.4, γ 78.6
Fr 0.846 0.346 0.830
Fr 0.342 0.685 0.497
Fr 0.346 0.026 0.151
Fr 0.571 0.262 0.497
Fr 0.061 0.602 0.164
Fr 0.567 0.922 0.842
Pd 0.223 0.402 0.034
Pd 0.726 0.099 0.332
Pd 0.723 0.701 0.735
Pd 0.191 0.245 0.259
Pd 0.690 0.545 0.960
Pd 0.189 0.847 0.662
Pd 0.208 0.622 0.846
Pd 0.204 0.027 0.449
Pd 0.710 0.919 0.545
Pd 0.706 0.324 0.148
Fr has 13 to 16 neighbours at 3.12–5.11 Å (uncounted ones from 4.21); Pd has 9 to 12 neighbours at 2.62–4.22 Å.

A calculation below may use another cell or other axes, or relax the structure again.

## Charges and bonding of Fr3Pd5 in polymorph S116

It is one ordered structure, in space group P1.

Bader's analysis divides space at the surfaces across which the electron density has no gradient, so that each nucleus has a basin. The basins were found in the density of all electrons, rebuilt from the projector-augmented waves, with the weights of Yu and Trinkle in critic2. The smooth valence density was then added up in them, since a grid can't resolve the cusps at the nuclei.

The cell has 16 atoms, and these vectors in Å, which fix the axes x, y and z and all fractional coordinates: a₁ = (4.5417, 0.0472, -0.0262); a₂ = (2.0257, 10.6015, 0.6739); a₃ = (0.0019, 5.0282, 12.0918). The density is that of r²SCAN+rVV10 in VASP at 600 eV, on an 8×4×3 mesh of k-points, and is tabulated on a grid of 72×160×192 points.

```
       N       E                     dE             d eps       ncg     rms          rms(c)
DAV:   1    -0.581951585504E+03   -0.58195E+03   -0.45615E+00 18640   0.144E+01    0.290E+00
DAV:   2    -0.582036584412E+03   -0.84999E-01   -0.29985E+00 22576   0.170E+01    0.472E+00
DAV:   3    -0.581790632141E+03    0.24595E+00   -0.13316E+00 22520   0.108E+01    0.249E+00
DAV:   4    -0.581790622125E+03    0.10017E-04   -0.19450E-01 22288   0.327E+00    0.180E+00
DAV:   5    -0.581790145768E+03    0.47636E-03   -0.67469E-02 20200   0.269E+00    0.884E-01
DAV:   6    -0.581790753125E+03   -0.60736E-03   -0.88609E-02 21124   0.333E+00    0.701E-01
DAV:   7    -0.581784477732E+03    0.62754E-02   -0.42555E-02 22440   0.212E+00    0.235E-01
DAV:   8    -0.581784979182E+03   -0.50145E-03   -0.76902E-03 25184   0.776E-01    0.181E-01
DAV:   9    -0.581785020864E+03   -0.41682E-04   -0.13429E-03 22544   0.350E-01    0.105E-01
DAV:  10    -0.581785056047E+03   -0.35183E-04   -0.34662E-04 22576   0.208E-01    0.530E-02
DAV:  11    -0.581785057976E+03   -0.19293E-05   -0.15239E-04 19352   0.176E-01    0.238E-02
DAV:  12    -0.581785061598E+03   -0.36215E-05   -0.36586E-05 12216   0.752E-02
   1 F= -.58178506E+03 E0= -.58175022E+03  d E =-.696924E-01
```

This is critic2's table, with the atoms in order of atomic number. Volumes are in bohr³, each of 0.14818 Å³. The last column has the valence electrons in each basin, and the columns cp, ncp and mult, which label the sites, aren't used. Nor are Pop and Lap, the sums of the whole density and its Laplacian, which the cusps spoil.

```
* Integrated atomic properties
# Integrable properties 1 to 4
# Id   cp   ncp   Name  Z   mult     Volume            Pop             Lap          electrons
  1    1    1      Pd   46  --   1.49118264E+02  4.58261692E+01 -4.18385254E+00  1.83628611E+01
  2    2    2      Pd   46  --   1.58144636E+02  4.57171865E+01 -1.16750770E-01  1.83601259E+01
  3    3    3      Pd   46  --   1.51304755E+02  4.88208715E+01  8.27093982E+00  1.83525546E+01
  4    4    4      Pd   46  --   1.51359058E+02  4.53967308E+01 -1.50215987E+00  1.83525383E+01
  5    5    5      Pd   46  --   1.49380004E+02  4.47645412E+01 -6.69990799E+00  1.83632465E+01
  6    6    6      Pd   46  --   1.57819441E+02  4.50075642E+01  1.45803051E+00  1.83601072E+01
  7    7    7      Pd   46  --   1.62739183E+02  4.48870904E+01  3.00588838E+00  1.83409621E+01
  8    8    8      Pd   46  --   1.51983896E+02  4.65434255E+01 -2.76686141E+00  1.83369969E+01
  9    9    9      Pd   46  --   1.51907536E+02  4.47665945E+01 -1.10738569E+01  1.83372292E+01
  10   10   10     Pd   46  --   1.62625588E+02  4.47475760E+01  3.19957016E+00  1.83408187E+01
  11   11   11     Fr   87  --   3.85013333E+02  9.28447857E+01 -3.56104390E-02  8.42358287E+00
  12   12   12     Fr   87  --   3.80992605E+02  8.09337389E+01 -6.46599395E+00  8.40572579E+00
  13   13   13     Fr   87  --   3.68441432E+02  9.13516133E+01  5.05360567E+00  8.41726154E+00
  14   14   14     Fr   87  --   3.80889643E+02  8.56397663E+01  2.25626472E+00  8.40554179E+00
  15   15   15     Fr   87  --   3.85196268E+02  8.00238829E+01  8.15070700E+00  8.42317420E+00
  16   16   16     Fr   87  --   3.68584540E+02  8.12915795E+01  1.44998759E+00  8.41727195E+00
------------------------------------------------------------------------------------------------
  Sum                            3.81550018E+03  9.68563117E+02 -5.52624613E-12  2.33999999E+02
```

critic2 took 4.1 s, reading the grids included, with 16 threads (AMD EPYC).

The basins hold 234.000 of the cell's 234 valence electrons, and fill 565.40 of its 565.40 Å³. An atom's charge is the valence count that the calculation gives it, less the electrons N in its basin. Its radius is that of a sphere of the basin's volume.

| Site | Atoms | Fractional position | Valence | N | Charge (e) | Volume (Å³) | Radius (Å) |
| --- | --- | --- | --- | --- | --- | --- | --- |
| Fr1 | 1 | 0.154 0.825 0.830 | 9 | 8.424 | +0.576 | 57.05 | 2.39 |
| Fr2 | 1 | 0.658 0.818 0.497 | 9 | 8.406 | +0.594 | 56.46 | 2.38 |
| Fr3 | 1 | 0.654 0.823 0.151 | 9 | 8.417 | +0.583 | 54.60 | 2.35 |
| Fr4 | 1 | 0.429 0.242 0.497 | 9 | 8.405 | +0.595 | 56.44 | 2.38 |
| Fr5 | 1 | 0.939 0.234 0.164 | 9 | 8.423 | +0.577 | 57.08 | 2.39 |
| Fr6 | 1 | 0.433 0.236 0.842 | 9 | 8.417 | +0.583 | 54.62 | 2.35 |
| Pd1 | 1 | 0.777 0.564 0.034 | 18 | 18.363 | -0.363 | 22.10 | 1.74 |
| Pd2 | 1 | 0.274 0.568 0.332 | 18 | 18.360 | -0.360 | 23.43 | 1.78 |
| Pd3 | 1 | 0.277 0.564 0.735 | 18 | 18.353 | -0.353 | 22.42 | 1.75 |
| Pd4 | 1 | 0.809 0.495 0.259 | 18 | 18.352 | -0.352 | 22.43 | 1.75 |
| Pd5 | 1 | 0.310 0.495 0.960 | 18 | 18.363 | -0.363 | 22.14 | 1.74 |
| Pd6 | 1 | 0.811 0.492 0.662 | 18 | 18.360 | -0.360 | 23.39 | 1.77 |
| Pd7 | 1 | 0.792 0.531 0.846 | 18 | 18.341 | -0.341 | 24.12 | 1.79 |
| Pd8 | 1 | 0.796 0.524 0.449 | 18 | 18.337 | -0.337 | 22.52 | 1.75 |
| Pd9 | 1 | 0.290 0.536 0.545 | 18 | 18.337 | -0.337 | 22.51 | 1.75 |
| Pd10 | 1 | 0.294 0.527 0.148 | 18 | 18.341 | -0.341 | 24.10 | 1.79 |

For an error bar the charges were found again in r²SCAN with lighter settings: 500 eV, a 5×3×2 mesh, a grid of 54×128×160 points and no rVV10.

```
* Integrated atomic properties
# Integrable properties 1 to 4
# Id   cp   ncp   Name  Z   mult     Volume            Pop             Lap          electrons
  1    1    1      Pd   46  --   1.49255811E+02  4.51288955E+01  6.32069855E+00  1.83673109E+01
  2    2    2      Pd   46  --   1.58164786E+02  4.63877351E+01 -3.95008819E+00  1.83673211E+01
  3    3    3      Pd   46  --   1.51521199E+02  4.59147330E+01  3.55760028E+00  1.83556694E+01
  4    4    4      Pd   46  --   1.51568086E+02  4.42462256E+01  3.11895602E+01  1.83555485E+01
  5    5    5      Pd   46  --   1.49516002E+02  4.47108959E+01  8.56694226E-01  1.83676456E+01
  6    6    6      Pd   46  --   1.57843737E+02  4.83013516E+01  1.95815289E+01  1.83673146E+01
  7    7    7      Pd   46  --   1.62367344E+02  4.48903863E+01  1.87275868E+01  1.83378161E+01
  8    8    8      Pd   46  --   1.51735193E+02  7.45513587E+01 -7.47179694E+01  1.83359951E+01
  9    9    9      Pd   46  --   1.51657847E+02  4.44824252E+01 -5.82775154E+00  1.83362889E+01
  10   10   10     Pd   46  --   1.62252175E+02  4.48654707E+01  3.48095036E+00  1.83375681E+01
  11   11   11     Fr   87  --   3.84864301E+02  7.91513937E+01  2.82630797E+00  8.41962186E+00
  12   12   12     Fr   87  --   3.81280831E+02  7.93071250E+01 -9.03522474E+00  8.40251469E+00
  13   13   13     Fr   87  --   3.68548713E+02  7.92770669E+01 -1.23745626E+00  8.41398695E+00
  14   14   14     Fr   87  --   3.81205673E+02  8.14413624E+01  3.31586421E+00  8.40252037E+00
  15   15   15     Fr   87  --   3.85036309E+02  8.29101989E+01  3.15391931E+00  8.41903201E+00
  16   16   16     Fr   87  --   3.68682172E+02  7.97796660E+01  1.75777939E+00  8.41385518E+00
------------------------------------------------------------------------------------------------
  Sum                            3.81550018E+03  9.65346291E+02 -3.37048167E-11  2.34000009E+02
```

critic2 took 3.4 s, reading the grids included, with 16 threads (AMD EPYC).

The error bar is the size of the change in each element's mean. It covers the settings, but neither the functional nor the choice of how to divide space.

| Element | First run (e) | Lighter settings (e) | ± |
| --- | --- | --- | --- |
| Fr | +0.585 | +0.588 | 0.004 |
| Pd | -0.351 | -0.353 | 0.002 |

Hirshfeld's rule divides space otherwise. It shares the density at each point among the atoms in proportion to their free, neutral densities, and usually gives smaller charges. Here it was applied to the smooth valence density of the first run.

```
* Integrated atomic properties
# Integrable properties 1 to 4
# Id   cp   ncp   Name  Z   mult     Volume            Pop             Lap          electrons
  1    1    1      Pd   46  --   1.28629449E+02  4.55354476E+01 -7.21866081E-01  1.80709435E+01
  2    2    2      Pd   46  --   1.31043589E+02  4.54287568E+01 -7.03213211E-01  1.80705254E+01
  3    3    3      Pd   46  --   1.29389728E+02  4.85382964E+01 -7.15351934E-01  1.80686768E+01
  4    4    4      Pd   46  --   1.29408833E+02  4.51141054E+01 -7.06933707E-01  1.80686254E+01
  5    5    5      Pd   46  --   1.28747519E+02  4.44735620E+01 -7.22944473E-01  1.80710833E+01
  6    6    6      Pd   46  --   1.30929929E+02  4.47192484E+01 -7.01657593E-01  1.80705984E+01
  7    7    7      Pd   46  --   1.33757895E+02  4.46106418E+01 -6.22964136E-01  1.80648048E+01
  8    8    8      Pd   46  --   1.30133421E+02  4.62742333E+01 -6.52422781E-01  1.80674393E+01
  9    9    9      Pd   46  --   1.30111183E+02  4.44972838E+01 -6.48646006E-01  1.80675406E+01
  10   10   10     Pd   46  --   1.33685584E+02  4.44711447E+01 -6.23865458E-01  1.80646857E+01
  11   11   11     Fr   87  --   4.19562330E+02  9.33038320E+01  1.11673702E+00  8.88384112E+00
  12   12   12     Fr   87  --   4.23867834E+02  8.14100884E+01  1.15004957E+00  8.88326468E+00
  13   13   13     Fr   87  --   4.11194102E+02  9.18237707E+01  1.14347320E+00  8.89077562E+00
  14   14   14     Fr   87  --   4.23729935E+02  8.61160885E+01  1.14805181E+00  8.88303571E+00
  15   15   15     Fr   87  --   4.19929767E+02  8.04832866E+01  1.11700734E+00  8.88379273E+00
  16   16   16     Fr   87  --   4.11379085E+02  8.17633299E+01  1.14454645E+00  8.89036563E+00
------------------------------------------------------------------------------------------------
  Sum                            3.81550018E+03  9.68563117E+02  1.32193212E-09  2.33999999E+02
```

critic2 took 13.0 s, reading the grids included, with 16 threads (AMD EPYC).

| Element | Valence | Mean N | Hirshfeld charge (e) | Bader charge (e) |
| --- | --- | --- | --- | --- |
| Fr | 9 | 8.886 | +0.114 | +0.585 |
| Pd | 18 | 18.068 | -0.068 | -0.351 |

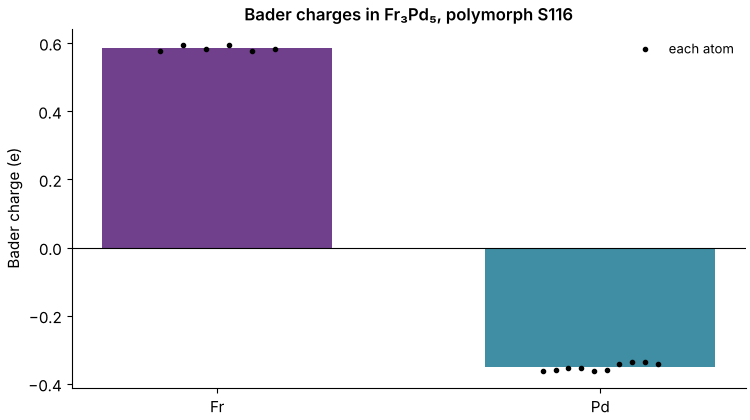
The Bader charge of each atom (dots) and each element's mean (bars).

Neighbours are pairs with no third atom in the sphere that they span, and within 1.2 times either atom's nearest distance, with each distance scaled by the two covalent radii. A contact with under a fifth of the density of the densest one between the same elements is left out, as is one whose line dips twice. Along each pair's straight line the density of all electrons was interpolated, and its least value found. That lies close to the bond critical point of an unbent bond. It is low where closed shells touch, and higher where electrons are shared. Its place divides the distance into two radii.

| Pair | Distance (Å) | In the cell | Least density (e/Å³) | First radius (Å) | Second radius (Å) |
| --- | --- | --- | --- | --- | --- |
| Pd8–Pd9 | 2.624 | 1 | 0.379 | 1.31 | 1.31 |
| Pd8–Pd9 | 2.626 | 1 | 0.378 | 1.31 | 1.31 |
| Pd10–Pd2 | 2.628 | 1 | 0.371 | 1.31 | 1.31 |
| Pd6–Pd7 | 2.629 | 1 | 0.370 | 1.31 | 1.31 |
| Pd10–Pd4 | 2.633 | 1 | 0.370 | 1.32 | 1.32 |
| Pd3–Pd9 | 2.634 | 1 | 0.369 | 1.32 | 1.32 |
| Pd4–Pd8 | 2.634 | 1 | 0.370 | 1.32 | 1.32 |
| Pd3–Pd7 | 2.635 | 1 | 0.369 | 1.32 | 1.32 |
| Pd1–Pd7 | 2.637 | 1 | 0.367 | 1.32 | 1.32 |
| Pd3–Pd7 | 2.637 | 1 | 0.368 | 1.32 | 1.32 |
| Pd10–Pd4 | 2.637 | 1 | 0.368 | 1.32 | 1.32 |
| Pd10–Pd5 | 2.637 | 1 | 0.367 | 1.32 | 1.32 |
| Pd1–Pd10 | 2.648 | 1 | 0.359 | 1.32 | 1.32 |
| Pd5–Pd7 | 2.649 | 1 | 0.359 | 1.32 | 1.32 |
| Pd1–Pd10 | 2.651 | 1 | 0.358 | 1.33 | 1.33 |
| Pd2–Pd9 | 2.651 | 1 | 0.357 | 1.33 | 1.33 |
| Pd5–Pd7 | 2.651 | 1 | 0.358 | 1.33 | 1.33 |
| Pd6–Pd8 | 2.652 | 1 | 0.357 | 1.33 | 1.33 |
| Pd2–Pd8 | 2.661 | 1 | 0.352 | 1.33 | 1.33 |
| Pd6–Pd9 | 2.662 | 1 | 0.352 | 1.33 | 1.33 |
| Pd2–Pd8 | 2.663 | 1 | 0.351 | 1.33 | 1.33 |
| Pd6–Pd9 | 2.663 | 1 | 0.351 | 1.33 | 1.33 |
| Fr6–Pd3 | 3.116 | 1 | 0.186 | 1.62 | 1.50 |
| Fr3–Pd4 | 3.117 | 1 | 0.186 | 1.62 | 1.50 |
| Fr5–Pd1 | 3.140 | 1 | 0.178 | 1.63 | 1.51 |
| Fr1–Pd5 | 3.142 | 1 | 0.177 | 1.63 | 1.51 |
| Fr2–Pd6 | 3.164 | 1 | 0.171 | 1.65 | 1.52 |
| Fr4–Pd2 | 3.167 | 1 | 0.170 | 1.65 | 1.52 |
| Fr2–Pd8 | 3.444 | 1 | 0.111 | 1.76 | 1.69 |
| Fr4–Pd9 | 3.450 | 1 | 0.110 | 1.76 | 1.69 |
| Fr1–Pd3 | 3.498 | 1 | 0.102 | 1.78 | 1.71 |
| Fr5–Pd4 | 3.506 | 1 | 0.101 | 1.79 | 1.72 |
| Fr6–Pd6 | 3.519 | 1 | 0.099 | 1.79 | 1.72 |
| Fr3–Pd2 | 3.521 | 1 | 0.099 | 1.80 | 1.73 |
| Fr3–Pd2 | 3.522 | 1 | 0.099 | 1.80 | 1.73 |
| Fr6–Pd6 | 3.525 | 1 | 0.099 | 1.80 | 1.73 |
| Fr2–Pd9 | 3.578 | 1 | 0.093 | 1.82 | 1.75 |
| Fr2–Pd9 | 3.580 | 1 | 0.092 | 1.83 | 1.75 |
| Fr4–Pd8 | 3.581 | 1 | 0.092 | 1.83 | 1.75 |
| Fr4–Pd8 | 3.586 | 1 | 0.092 | 1.83 | 1.76 |
| Fr5–Pd5 | 3.644 | 1 | 0.085 | 1.86 | 1.79 |
| Fr1–Pd1 | 3.665 | 2 | 0.083 | 1.87 | 1.80 |
| Fr5–Pd5 | 3.676 | 1 | 0.082 | 1.87 | 1.80 |
| Fr3–Pd1 | 3.688 | 1 | 0.081 | 1.88 | 1.81 |
| Fr6–Pd5 | 3.700 | 1 | 0.079 | 1.85 | 1.85 |
| Fr5–Pd10 | 3.763 | 1 | 0.077 | 1.88 | 1.88 |
| Fr1–Pd7 | 3.776 | 1 | 0.076 | 1.89 | 1.89 |
| Fr1–Pd7 | 3.782 | 1 | 0.076 | 1.89 | 1.89 |
| Fr6–Pd9 | 3.782 | 1 | 0.077 | 1.89 | 1.89 |
| Fr3–Pd8 | 3.786 | 1 | 0.077 | 1.89 | 1.89 |
| Fr5–Pd10 | 3.801 | 1 | 0.075 | 1.90 | 1.90 |
| Fr3–Pd10 | 3.883 | 1 | 0.070 | 1.90 | 1.98 |
| Fr6–Pd7 | 3.885 | 1 | 0.070 | 1.90 | 1.98 |
| Fr3–Pd10 | 3.888 | 1 | 0.070 | 1.91 | 1.98 |
| Fr6–Pd7 | 3.894 | 1 | 0.070 | 1.91 | 1.99 |
| Fr5–Pd7 | 3.958 | 1 | 0.065 | 1.94 | 2.02 |
| Fr1–Pd10 | 3.964 | 1 | 0.065 | 1.94 | 2.02 |
| Fr3–Fr6 | 4.459 | 1 | 0.030 | 2.23 | 2.23 |
| Fr2–Fr4 | 4.491 | 1 | 0.028 | 2.25 | 2.25 |
| Fr4–Fr6 | 4.493 | 1 | 0.022 | 2.25 | 2.25 |
| Fr2–Fr3 | 4.508 | 1 | 0.021 | 2.25 | 2.25 |
| Fr1–Fr1 | 4.542 | 1 | 0.022 | 2.27 | 2.27 |
| Fr2–Fr2 | 4.542 | 1 | 0.022 | 2.27 | 2.27 |
| Fr3–Fr3 | 4.542 | 1 | 0.023 | 2.27 | 2.27 |
| Fr4–Fr4 | 4.542 | 1 | 0.022 | 2.27 | 2.27 |
| Fr5–Fr5 | 4.542 | 1 | 0.022 | 2.27 | 2.27 |
| Fr6–Fr6 | 4.542 | 1 | 0.023 | 2.27 | 2.27 |

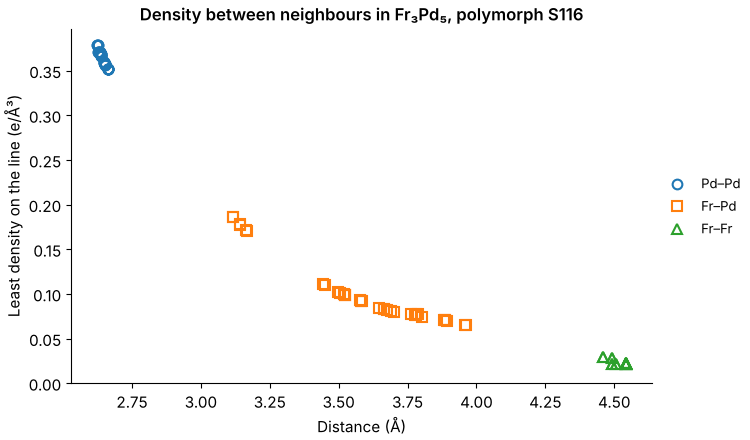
The least electron density on the straight line between each pair of neighbours, against their distance.

This is the density in e/Å³ along the densest contact of each pair of elements, against the share of the way from the first atom to the second.

| Share | Pd–Pd, 2.62 Å | Fr–Pd, 3.12 Å | Fr–Fr, 4.46 Å |
| --- | --- | --- | --- |
| 0.15 | 15.4 | 18.6 | 4.11 |
| 0.20 | 8.96 | 5.69 | 1.34 |
| 0.25 | 4.26 | 2.2 | 0.617 |
| 0.30 | 1.96 | 1.13 | 0.288 |
| 0.35 | 0.98 | 0.639 | 0.134 |
| 0.40 | 0.577 | 0.376 | 0.0653 |
| 0.45 | 0.42 | 0.241 | 0.0371 |
| 0.50 | 0.379 | 0.189 | 0.0296 |
| 0.55 | 0.42 | 0.2 | 0.0371 |
| 0.60 | 0.577 | 0.277 | 0.0653 |
| 0.65 | 0.981 | 0.466 | 0.134 |
| 0.70 | 1.96 | 0.936 | 0.288 |
| 0.75 | 4.26 | 2.16 | 0.617 |
| 0.80 | 8.96 | 5.36 | 1.34 |
| 0.85 | 15.4 | 11.8 | 4.11 |

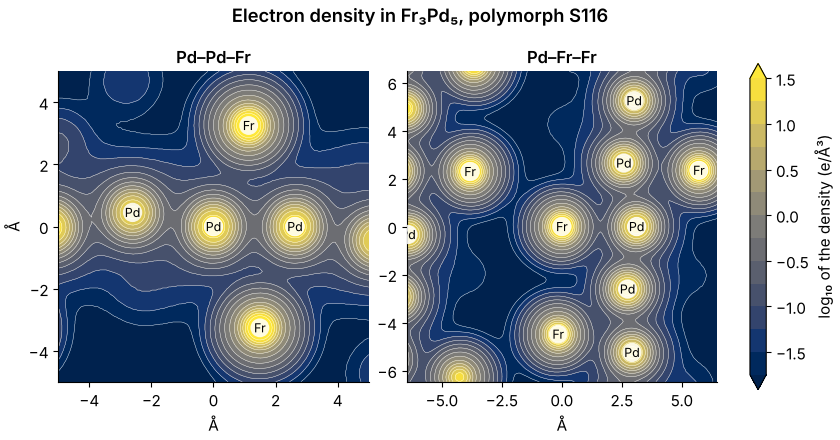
The density of all electrons in planes through Pd–Pd–Fr and Pd–Fr–Fr, with contours a quarter of a decade apart. Atoms within 0.35 Å of a plane are labelled.

The electron localisation function, ELF, is near 1 where electrons pair, 0.5 in a uniform gas, and near 0 between closed shells. It was found from the smooth valence orbitals on a grid of 28×70×80 points, so it is only qualitative near a nucleus, and means nothing inside the cores. These are its values along the same lines.

| Share | Pd–Pd | Fr–Pd | Fr–Fr |
| --- | --- | --- | --- |
| 0.25 | 0.59 | 0.89 | 0.85 |
| 0.30 | 0.46 | 0.88 | 0.78 |
| 0.35 | 0.32 | 0.79 | 0.61 |
| 0.40 | 0.24 | 0.57 | 0.30 |
| 0.45 | 0.22 | 0.28 | 0.07 |
| 0.50 | 0.23 | 0.14 | 0.03 |
| 0.55 | 0.22 | 0.14 | 0.07 |
| 0.60 | 0.24 | 0.21 | 0.30 |
| 0.65 | 0.32 | 0.28 | 0.61 |
| 0.70 | 0.46 | 0.38 | 0.78 |
| 0.75 | 0.59 | 0.52 | 0.85 |

| Pair | Mean ELF where the density is least |
| --- | --- |
| Pd–Pd | 0.22 |
| Fr–Pd | 0.08 |
| Fr–Fr | 0.02 |

Its maxima above 0.6 that lie over 0.45 Å from every nucleus mark bonding pairs, lone pairs, or the closed outer shell of an anion or a cation. One this close to a heavy atom can lie inside its core. In a void with almost no density the function is unreliable. This is the highest beside each site.

| Nearest site | ELF | Fractional position | Distance (Å) | Next nearest | Its distance (Å) |
| --- | --- | --- | --- | --- | --- |
| Fr3 | 0.90 | 0.679 0.800 0.225 | 0.89 | Pd4 | 3.06 |
| Fr6 | 0.90 | 0.393 0.243 0.775 | 0.86 | Pd6 | 3.19 |
| Fr4 | 0.90 | 0.429 0.257 0.425 | 0.88 | Pd2 | 2.97 |
| Fr1 | 0.90 | 0.321 0.814 0.800 | 0.87 | Pd7 | 3.18 |
| Fr5 | 0.90 | 0.107 0.243 0.188 | 0.86 | Pd10 | 3.18 |
| Fr2 | 0.90 | 0.750 0.800 0.562 | 0.88 | Pd6 | 2.96 |
| Pd10 | 0.68 | 0.393 0.500 0.138 | 0.54 | Pd1 | 2.24 |
| Pd7 | 0.68 | 0.786 0.557 0.800 | 0.54 | Pd6 | 2.21 |
| Pd5 | 0.67 | 0.250 0.457 0.988 | 0.53 | Pd1 | 2.44 |
| Pd3 | 0.67 | 0.357 0.586 0.712 | 0.50 | Pd6 | 2.34 |
| Pd1 | 0.67 | 0.679 0.600 0.012 | 0.52 | Pd5 | 2.45 |
| Pd4 | 0.67 | 0.750 0.457 0.288 | 0.54 | Pd2 | 2.46 |
| Pd9 | 0.67 | 0.357 0.571 0.538 | 0.51 | Pd8 | 2.39 |
| Pd8 | 0.67 | 0.893 0.486 0.450 | 0.54 | Pd2 | 2.37 |
| Pd2 | 0.67 | 0.286 0.600 0.350 | 0.50 | Pd9 | 2.33 |
| Pd6 | 0.67 | 0.750 0.457 0.688 | 0.51 | Pd3 | 2.44 |

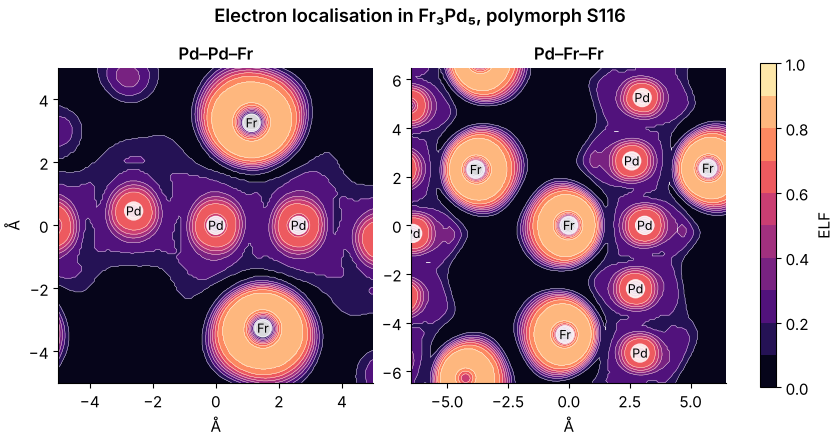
The electron localisation function of the valence electrons in planes through Pd–Pd–Fr and Pd–Fr–Fr. Atoms within 0.35 Å of a plane are labelled, and values inside their cores mean nothing. Any specks or ragged edges where the density is low are numerical noise.

VASP averages an electron's electrostatic energy in the smooth density over a small sphere round each nucleus. Between atoms of one element, a lower energy tends to bind the core electrons more tightly. It isn't a core level, which also feels exchange and correlation, and the true shape of the atom's own shells inside its sphere. So calculated core levels can split by more or less. These are VASP's values in eV, with the atoms in order of atomic number.

```
 average (electrostatic) potential at core
       1 -98.5544       2 -98.5519       3 -98.5798       4 -98.5796       5 -98.5512
       6 -98.5544       7 -98.5661       8 -98.6006       9 -98.6000      10 -98.5679
      11 -57.1417      12 -57.1030      13 -57.1413      14 -57.1050      15 -57.1396
      16 -57.1446
```

| Site | Energy at the core (eV) | Below the element's mean (eV) | Madelung potential of the Bader charges (V) |
| --- | --- | --- | --- |
| Fr1 | -57.142 | +0.01 | -2.99 |
| Fr2 | -57.103 | -0.03 | -3.18 |
| Fr3 | -57.141 | +0.01 | -3.00 |
| Fr4 | -57.105 | -0.02 | -3.18 |
| Fr5 | -57.140 | +0.01 | -3.00 |
| Fr6 | -57.145 | +0.02 | -2.99 |
| Pd1 | -98.554 | -0.02 | -2.07 |
| Pd2 | -98.552 | -0.02 | -2.01 |
| Pd3 | -98.580 | +0.01 | -2.11 |
| Pd4 | -98.580 | +0.01 | -2.11 |
| Pd5 | -98.551 | -0.02 | -2.07 |
| Pd6 | -98.554 | -0.02 | -2.01 |
| Pd7 | -98.566 | 0.00 | -2.54 |
| Pd8 | -98.601 | +0.03 | -2.37 |
| Pd9 | -98.600 | +0.03 | -2.37 |
| Pd10 | -98.568 | 0.00 | -2.55 |

The Madelung potentials are Ewald sums over point charges at the other nuclei. A higher one binds electrons more tightly, but it leaves out the atom's own charge and the shapes of its neighbours, so it need not follow small shifts. Their energy, E = ½ Σ qV, is -0.09 eV per atom with the Bader charges.

## Thermal expansion and heat capacity of polymorph S116

The potential here is PET-MAD (pet-mad-s v1.6.0), an open one that learned r²SCAN and covers these elements. It has no spin–orbit coupling, and no bar covers that. Fr is given a mass of 223.02, and the heat and damage of radioactive decay are left out.

A harmonic crystal doesn't expand. A real one does because its frequencies change with strain, so that straining it can lower the phonons' free energy at the cost of some elastic energy. Two routes are taken. The first expands to first order about the static structure, which gives every direction. The second finds the least of the free energy over several volumes, which also gives the bulk modulus against temperature, but it keeps the static shape of the cell at each volume. Neither includes the change of frequency that the phonons' own amplitudes bring.

### Polymorph S116

The structure (P1, 16 atoms) was taken from DFT and relaxed again in PET-MAD, since phonons need a structure at rest in the forces that are used. Its volume went from 35.337 to 37.697 Å³ per atom, a change of 6.7%, and the furthest that an atom moved within the cell was 0.970 Å. The conventional cell is then a = 4.553, b = 10.526 and c = 15.257 Å, with α = 57.7°, β = 81.5° and γ = 77.6°.

The force constants come from moving each of the 16 atoms of the primitive cell by ±0.02 Å along three axes, in a supercell of 144 atoms whose shortest repeat is 18.2 Å. On a mesh of 20×8×6 wave vectors, which avoids Γ, the frequencies reach 6.86 THz and average 2.93 THz. The lowest is 0.13 THz, so none is imaginary.

The mesh's modes are spread as follows, per atom of the crystal. Each mode is divided among the elements by their shares of its kinetic energy.

| Frequency (THz) | All | Pd | Fr |
| --- | --- | --- | --- |
| 0.00 to 0.23 | 0.0013 | 0.0006 | 0.0007 |
| 0.23 to 0.46 | 0.0117 | 0.0050 | 0.0068 |
| 0.46 to 0.69 | 0.0480 | 0.0169 | 0.0311 |
| 0.69 to 0.91 | 0.1404 | 0.0285 | 0.1118 |
| 0.91 to 1.14 | 0.2551 | 0.0568 | 0.1983 |
| 1.14 to 1.37 | 0.2794 | 0.0604 | 0.2190 |
| 1.37 to 1.60 | 0.2030 | 0.0501 | 0.1529 |
| 1.60 to 1.83 | 0.1721 | 0.0621 | 0.1100 |
| 1.83 to 2.06 | 0.1789 | 0.0801 | 0.0988 |
| 2.06 to 2.29 | 0.1294 | 0.0608 | 0.0686 |
| 2.29 to 2.52 | 0.0902 | 0.0591 | 0.0311 |
| 2.52 to 2.74 | 0.0975 | 0.0862 | 0.0113 |
| 2.74 to 2.97 | 0.2544 | 0.1969 | 0.0575 |
| 2.97 to 3.20 | 0.0634 | 0.0454 | 0.0180 |
| 3.20 to 3.43 | 0.0822 | 0.0782 | 0.0040 |
| 3.43 to 3.66 | 0.0419 | 0.0404 | 0.0015 |
| 3.66 to 3.89 | 0.0875 | 0.0864 | 0.0011 |
| 3.89 to 4.12 | 0.1079 | 0.1072 | 0.0008 |
| 4.12 to 4.34 | 0.0794 | 0.0789 | 0.0005 |
| 4.34 to 4.57 | 0.0656 | 0.0653 | 0.0003 |
| 4.57 to 4.80 | 0.0646 | 0.0643 | 0.0003 |
| 4.80 to 5.03 | 0.0564 | 0.0562 | 0.0002 |
| 5.03 to 5.26 | 0.0561 | 0.0560 | 0.0001 |
| 5.26 to 5.49 | 0.0083 | 0.0083 | 0.0000 |
| 5.49 to 5.72 | 0.0167 | 0.0166 | 0.0001 |
| 5.72 to 5.94 | 0.0288 | 0.0287 | 0.0001 |
| 5.94 to 6.17 | 0.0587 | 0.0587 | 0.0001 |
| 6.17 to 6.40 | 0.1388 | 0.1387 | 0.0001 |
| 6.40 to 6.63 | 0.0883 | 0.0882 | 0.0000 |
| 6.63 to 6.86 | 0.0937 | 0.0937 | 0.0001 |

#### Heat capacity and entropy

With x = hν/kT, a mode adds k·x²eˣ/(eˣ − 1)² to the heat capacity, k[x/(eˣ − 1) − ln(1 − e⁻ˣ)] to the entropy, and hν/2 + kT ln(1 − e⁻ˣ) to the free energy. These are averaged over the mesh, and given per atom. The mean square frequency is 11.92 THz², which corresponds to a Debye temperature of (h/k)·√(5⟨ν²⟩/3) = 214 K.

| T (K) | Free energy (meV) | Energy (meV) | Entropy (k) | Cv (k) | Cv (J/(g K)) |
| --- | --- | --- | --- | --- | --- |
| 0 | 18.20 | 18.20 | 0.0000 | 0.0000 | 0.0000 |
| 30 | 17.62 | 19.37 | 0.6792 | 1.1159 | 0.0618 |
| 40 | 16.87 | 20.49 | 1.0501 | 1.4653 | 0.0811 |
| 50 | 15.81 | 21.88 | 1.4079 | 1.7411 | 0.0964 |
| 75 | 11.89 | 26.18 | 2.2111 | 2.2082 | 0.1223 |
| 100 | 6.38 | 31.25 | 2.8864 | 2.4751 | 0.1371 |
| 125 | −0.47 | 36.77 | 3.4572 | 2.6333 | 0.1458 |
| 150 | −8.46 | 42.55 | 3.9466 | 2.7319 | 0.1513 |
| 200 | −27.27 | 54.59 | 4.7494 | 2.8408 | 0.1573 |
| 250 | −49.16 | 66.96 | 5.3898 | 2.8954 | 0.1603 |
| 300 | −73.56 | 79.50 | 5.9207 | 2.9263 | 0.1620 |
| 350 | −100.07 | 92.16 | 6.3733 | 2.9454 | 0.1631 |
| 400 | −128.39 | 104.88 | 6.7675 | 2.9579 | 0.1638 |
| 450 | −158.32 | 117.64 | 7.1164 | 2.9666 | 0.1643 |
| 500 | −189.67 | 130.44 | 7.4293 | 2.9729 | 0.1646 |
| 600 | −256.10 | 156.09 | 7.9722 | 2.9811 | 0.1651 |
| 700 | −326.83 | 181.81 | 8.4321 | 2.9861 | 0.1654 |
| 800 | −401.25 | 207.55 | 8.8311 | 2.9893 | 0.1655 |
| 900 | −478.90 | 233.32 | 9.1833 | 2.9916 | 0.1657 |
| 1000 | −559.41 | 259.11 | 9.4986 | 2.9932 | 0.1657 |

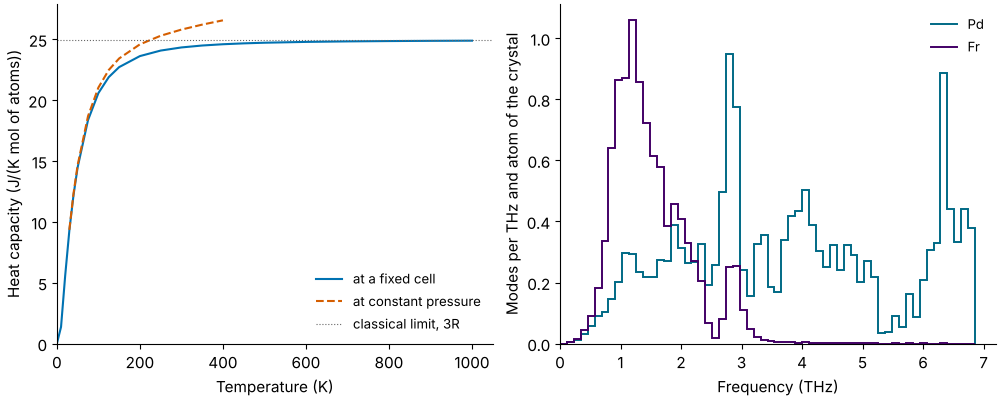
The lattice's heat capacity in S116 (left), and the density of the phonons from which it comes, divided among the elements by their shares of each mode's kinetic energy (right). The curve at constant pressure ends before the strain from warming passes 1.7% in the mean or 3% in one direction.

#### Stiffness

The cell was strained by ±0.6% in each of the six Voigt directions, with shears as engineering strains, and its atoms were relaxed each time. x, y and z are the Cartesian axes in which the conventional cell's unit vectors are a = (−1.000, −0.016, 0.008), b = (−0.198, −0.978, 0.062), c = (−0.134, −0.463, 0.876). Stresses are in GPa, and positive in tension.

| Strain | xx | yy | zz | yz | xz | xy | Energy (meV/atom) | Largest shift (Å) |
| --- | --- | --- | --- | --- | --- | --- | --- | --- |
| +xx | 0.471 | 0.017 | 0.146 | 0.030 | −0.001 | 0.007 | 0.335 | 0.014 |
| −xx | −0.486 | −0.017 | −0.153 | −0.032 | 0.001 | −0.007 | 0.341 | 0.016 |
| +yy | 0.018 | 0.205 | 0.055 | 0.030 | 0.001 | −0.001 | 0.143 | 0.022 |
| −yy | −0.017 | −0.176 | −0.046 | −0.013 | −0.001 | 0.001 | 0.129 | 0.021 |
| +zz | 0.146 | 0.049 | 0.473 | 0.113 | −0.002 | 0.002 | 0.336 | 0.007 |
| −zz | −0.153 | −0.054 | −0.483 | −0.113 | 0.002 | −0.002 | 0.340 | 0.009 |
| +yz | 0.031 | 0.027 | 0.115 | 0.086 | 0.001 | 0.001 | 0.061 | 0.008 |
| −yz | −0.031 | −0.020 | −0.111 | −0.080 | −0.001 | −0.001 | 0.058 | 0.009 |
| +xz | −0.004 | 0.001 | −0.001 | 0.002 | 0.164 | 0.030 | 0.116 | 0.006 |
| −xz | −0.002 | −0.001 | 0.004 | 0.000 | −0.164 | −0.030 | 0.115 | 0.006 |
| +xy | 0.007 | −0.002 | 0.002 | 0.001 | 0.030 | 0.051 | 0.036 | 0.014 |
| −xy | −0.007 | 0.001 | −0.002 | 0.000 | −0.031 | −0.050 | 0.036 | 0.014 |

Each column of the stiffness is the difference between two such stresses over 0.012. So C₁₁ = (0.471 − (−0.486))/0.012 = 79.7 GPa. Making the matrix symmetric and giving it the relaxed structure's symmetry changes no entry by more than 0.2 GPa.

| C (GPa) | xx | yy | zz | yz | xz | xy |
| --- | --- | --- | --- | --- | --- | --- |
| xx | 79.7 | 2.9 | 24.9 | 5.2 | −0.1 | 1.1 |
| yy | 2.9 | 31.8 | 8.5 | 3.7 | 0.2 | −0.2 |
| zz | 24.9 | 8.5 | 79.7 | 18.8 | −0.4 | 0.3 |
| yz | 5.2 | 3.7 | 18.8 | 13.9 | 0.2 | 0.1 |
| xz | −0.1 | 0.2 | −0.4 | 0.2 | 27.3 | 5.1 |
| xy | 1.1 | −0.2 | 0.3 | 0.1 | 5.1 | 8.4 |

Its least eigenvalue is 7.1 GPa, so it resists every strain. Its inverse is the compliance S, and one over the sum of S's upper left nine entries is the static bulk modulus under even pressure, 18.8 GPa.

#### Grüneisen parameters

The force constants were calculated again in each of the twelve strained cells. A mode with eigenvector e and angular frequency ω then has γᵢ = −⟨e|∂D/∂εᵢ|e⟩/(2ω²) = −∂ln ω/∂εᵢ, where D is the dynamical matrix, and its volume parameter is the mean of γ along x, y and z. The optical modes at Γ are these. Modes within 0.005 THz share their mean.

| Mode | THz | Mostly | γ xx | γ yy | γ zz | γ volume |
| --- | --- | --- | --- | --- | --- | --- |
| 4 | 0.79 | Fr 55% | −0.91 | −6.70 | −5.57 | −4.39 |
| 5 | 0.82 | Fr 99% | 2.02 | −0.52 | −7.15 | −1.88 |
| 6 | 0.90 | Fr 98% | 1.41 | 2.16 | −4.42 | −0.28 |
| 7 | 0.93 | Pd 57% | −0.85 | −1.79 | −3.55 | −2.06 |
| 8 | 0.97 | Fr 99% | 1.34 | 0.28 | −4.66 | −1.01 |
| 9 | 0.99 | Fr 86% | −1.50 | −16.12 | −5.21 | −7.61 |
| 10 | 1.03 | Pd 53% | 0.28 | −1.89 | −0.83 | −0.82 |
| 11 | 1.13 | Fr 99% | 1.37 | 3.78 | −2.68 | 0.82 |
| 12 | 1.16 | Fr 62% | 1.87 | −0.10 | −2.97 | −0.40 |
| 13 | 1.20 | Fr 78% | 0.54 | 0.77 | −8.18 | −2.29 |
| 14 | 1.22 | Fr 82% | 1.50 | 2.22 | −3.19 | 0.18 |
| 15 | 1.45 | Fr 88% | 0.89 | −0.46 | −5.11 | −1.56 |
| 16 | 1.54 | Fr 83% | 0.61 | 2.53 | −7.84 | −1.57 |
| 17 | 1.58 | Fr 56% | −1.25 | 1.90 | −4.84 | −1.40 |
| 18 | 1.65 | Fr 98% | 0.81 | 4.02 | −7.44 | −0.87 |
| 19 | 1.90 | Pd 81% | −1.09 | 0.97 | −0.97 | −0.36 |
| 20 | 1.95 | Pd 78% | −0.90 | −0.51 | −2.33 | −1.25 |
| 21 | 2.08 | Pd 61% | −0.29 | 1.75 | 0.59 | 0.68 |
| 22 | 2.14 | Fr 70% | 1.17 | −3.94 | −2.55 | −1.77 |
| 23 | 2.15 | Pd 87% | 2.99 | −0.72 | −1.16 | 0.37 |
| 24 | 2.23 | Pd 99% | 3.22 | −0.59 | −0.52 | 0.70 |
| 25 | 2.37 | Fr 61% | 0.22 | −0.97 | −0.70 | −0.48 |
| 26 | 2.48 | Fr 82% | 0.23 | −1.06 | −0.59 | −0.47 |
| 27 | 2.77 | Pd 77% | −0.01 | 0.77 | −0.31 | 0.15 |
| 28 | 2.80 | Pd 88% | 0.25 | 0.56 | −0.21 | 0.20 |
| 29 | 2.87 | Pd 69% | −0.86 | 1.29 | −0.56 | −0.04 |
| 30 | 2.89 | Pd 67% | −0.62 | 1.20 | −0.55 | 0.01 |
| 31 | 2.95 | Pd 65% | −0.32 | 1.02 | −0.73 | −0.01 |
| 32 | 3.25 | Pd 92% | 0.64 | 0.69 | −0.03 | 0.43 |
| 33 | 3.75 | Pd 100% | 3.92 | −0.19 | −0.64 | 1.03 |
| 34 | 3.94 | Pd 98% | 1.69 | 0.17 | 2.83 | 1.56 |
| 35 | 3.98 | Pd 100% | 3.21 | 0.19 | 1.53 | 1.64 |
| 36 | 3.98 | Pd 98% | 3.21 | 0.19 | 1.53 | 1.64 |
| 37 | 4.00 | Pd 95% | 0.22 | 0.84 | 3.83 | 1.63 |
| 38 | 4.82 | Pd 100% | 1.23 | 0.21 | 3.22 | 1.55 |
| 39 | 4.84 | Pd 100% | 1.64 | 0.28 | 3.01 | 1.64 |
| 40 | 5.02 | Pd 100% | 4.42 | −0.26 | −0.14 | 1.34 |
| 41 | 5.15 | Pd 100% | 3.96 | 0.08 | 0.37 | 1.47 |
| 42 | 5.97 | Pd 100% | 0.42 | 0.26 | 4.78 | 1.82 |
| 43 | 6.12 | Pd 100% | 0.87 | 0.62 | 4.58 | 2.02 |
| 44 | 6.29 | Pd 100% | 0.90 | 0.44 | 4.35 | 1.90 |
| 45 | 6.32 | Pd 100% | 1.14 | 0.67 | 4.48 | 2.10 |
| 46 | 6.36 | Pd 100% | 4.40 | −0.12 | 1.40 | 1.89 |
| 47 | 6.47 | Pd 100% | 4.04 | −0.02 | 1.57 | 1.86 |
| 48 | 6.75 | Pd 100% | 3.78 | −0.07 | 1.54 | 1.75 |

Over the whole mesh, with the branches numbered by frequency at each wave vector:

| Branch | Range (THz) | Mean γ | Its standard deviation | Heat capacity at 300 K (k) | Mostly |
| --- | --- | --- | --- | --- | --- |
| 1 | 0.13 to 0.92 | −2.22 | 1.15 | 0.999 | Fr 65% |
| 2 | 0.18 to 1.00 | −1.68 | 0.93 | 0.999 | Fr 80% |
| 3 | 0.30 to 1.05 | −2.60 | 1.87 | 0.998 | Fr 72% |
| 4 | 0.65 to 1.10 | −1.87 | 1.31 | 0.998 | Fr 78% |
| 5 | 0.78 to 1.15 | −2.32 | 1.29 | 0.998 | Fr 77% |
| 6 | 0.84 to 1.18 | −2.96 | 1.67 | 0.998 | Fr 75% |
| 7 | 0.87 to 1.24 | −1.54 | 1.28 | 0.997 | Fr 85% |
| 8 | 0.92 to 1.27 | −1.60 | 1.24 | 0.997 | Fr 86% |
| 9 | 0.96 to 1.32 | −1.81 | 1.46 | 0.997 | Fr 81% |
| 10 | 1.05 to 1.38 | −1.36 | 1.35 | 0.997 | Fr 79% |
| 11 | 1.11 to 1.42 | −0.99 | 1.03 | 0.996 | Fr 80% |
| 12 | 1.17 to 1.52 | −0.71 | 0.80 | 0.996 | Fr 79% |
| 13 | 1.19 to 1.57 | −0.82 | 0.65 | 0.996 | Fr 78% |
| 14 | 1.23 to 1.59 | −0.65 | 0.65 | 0.995 | Fr 77% |
| 15 | 1.33 to 1.63 | −0.89 | 0.64 | 0.995 | Fr 68% |
| 16 | 1.44 to 1.69 | −0.77 | 0.54 | 0.994 | Fr 62% |
| 17 | 1.58 to 1.84 | −0.48 | 0.62 | 0.994 | Fr 64% |
| 18 | 1.64 to 1.89 | −0.76 | 0.92 | 0.993 | Fr 61% |
| 19 | 1.75 to 2.01 | −0.47 | 0.89 | 0.992 | Fr 58% |
| 20 | 1.81 to 2.12 | −0.43 | 0.72 | 0.992 | Fr 53% |
| 21 | 1.89 to 2.24 | −0.54 | 0.60 | 0.991 | Fr 58% |
| 22 | 1.95 to 2.31 | −0.15 | 0.50 | 0.990 | Fr 51% |
| 23 | 2.03 to 2.74 | 0.18 | 0.61 | 0.989 | Pd 65% |
| 24 | 2.14 to 2.76 | 0.23 | 0.43 | 0.987 | Pd 69% |
| 25 | 2.24 to 2.79 | 0.06 | 0.36 | 0.986 | Pd 74% |
| 26 | 2.34 to 2.81 | 0.14 | 0.35 | 0.985 | Pd 81% |
| 27 | 2.56 to 2.84 | 0.18 | 0.33 | 0.984 | Pd 85% |
| 28 | 2.77 to 2.89 | −0.03 | 0.20 | 0.983 | Pd 79% |
| 29 | 2.84 to 2.97 | −0.12 | 0.28 | 0.982 | Pd 77% |
| 30 | 2.87 to 3.13 | 0.14 | 0.46 | 0.982 | Pd 73% |
| 31 | 2.89 to 3.33 | 0.58 | 0.67 | 0.980 | Pd 76% |
| 32 | 3.23 to 3.48 | 1.03 | 0.41 | 0.977 | Pd 95% |
| 33 | 3.33 to 3.80 | 1.42 | 0.26 | 0.973 | Pd 98% |
| 34 | 3.39 to 3.88 | 1.45 | 0.29 | 0.971 | Pd 97% |
| 35 | 3.84 to 4.14 | 1.60 | 0.09 | 0.967 | Pd 99% |
| 36 | 3.95 to 4.31 | 1.60 | 0.07 | 0.965 | Pd 99% |
| 37 | 4.01 to 4.50 | 1.62 | 0.11 | 0.963 | Pd 99% |
| 38 | 4.06 to 4.72 | 1.63 | 0.12 | 0.960 | Pd 100% |
| 39 | 4.33 to 4.93 | 1.64 | 0.11 | 0.955 | Pd 100% |
| 40 | 4.46 to 5.21 | 1.62 | 0.08 | 0.952 | Pd 100% |
| 41 | 4.71 to 5.31 | 1.59 | 0.12 | 0.947 | Pd 100% |
| 42 | 5.18 to 5.97 | 1.82 | 0.09 | 0.934 | Pd 100% |
| 43 | 5.94 to 6.24 | 1.91 | 0.06 | 0.924 | Pd 100% |
| 44 | 5.96 to 6.34 | 1.90 | 0.04 | 0.921 | Pd 100% |
| 45 | 6.30 to 6.58 | 1.94 | 0.05 | 0.917 | Pd 100% |
| 46 | 6.36 to 6.59 | 1.89 | 0.02 | 0.916 | Pd 100% |
| 47 | 6.48 to 6.85 | 1.87 | 0.02 | 0.911 | Pd 100% |
| 48 | 6.68 to 6.86 | 1.87 | 0.06 | 0.908 | Pd 100% |

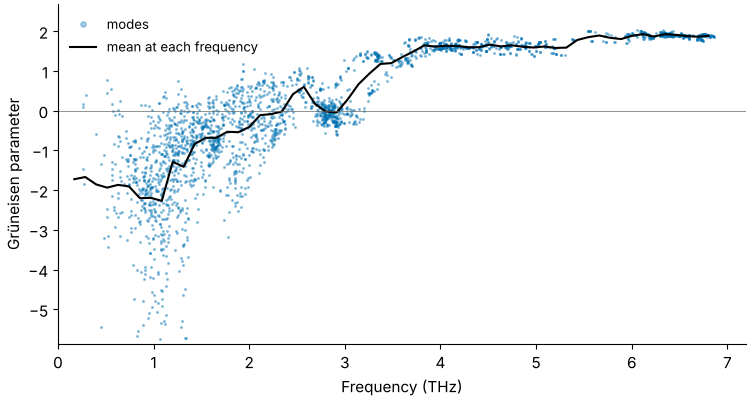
The volume Grüneisen parameters of 2,500 modes of S116 picked at random from the mesh, of which 12 lie outside the plot. A positive one softens as the crystal swells. Modes with a negative one hold 49.8% of the heat capacity at 300 K.

#### Expansion to first order

Warming at a fixed cell builds up a thermal pressure, positive in compression, whose slope with temperature is Σ c·γᵢ/V over the modes, where c is a mode's heat capacity. Letting the cell yield turns that into α = S·Σ c·γ/V. At 300 K, Cv = 2.9263 k per atom and V = 37.697 Å³ per atom, so Cv/V = 1.0717 MPa/K.

| Direction | γ, weighted by heat capacity | Thermal pressure's slope (MPa/K) | α (10⁻⁶/K) |
| --- | --- | --- | --- |
| xx | 1.105 | 1.184 | 19.90 |
| yy | −0.072 | −0.077 | 8.43 |
| zz | −0.996 | −1.068 | 11.16 |
| yz | −1.419 | −1.520 | −134.13 |
| xz | −0.030 | −0.032 | 1.79 |
| xy | −0.051 | −0.055 | −9.12 |

The first three add up to a volume coefficient of 39.5×10⁻⁶/K, and the shears are engineering strains. The tensor's principal values are −57.4, 19.7, 77.1×10⁻⁶/K. Zero-point motion alone swells the static cell by 0.32% in volume. The heat capacity at constant pressure adds T·V·α·C·α, which is 0.1764 k per atom at 300 K.

| T (K) | γ = αBV/Cv | α along a (10⁻⁶/K) | along b | along c | α volume | Volume over the static one (%) | Cp (J/(K mol of atoms)) |
| --- | --- | --- | --- | --- | --- | --- | --- |
| 30 | 0.564 | 7.73 | 7.65 | 36.99 | 12.25 | 0.336 | 9.347 |
| 40 | 0.601 | 9.74 | 10.11 | 44.68 | 17.13 | 0.350 | 12.308 |
| 50 | 0.623 | 11.40 | 11.67 | 49.65 | 21.12 | 0.370 | 14.660 |
| 75 | 0.655 | 14.47 | 13.59 | 56.41 | 28.14 | 0.432 | 18.682 |
| 100 | 0.671 | 16.37 | 14.36 | 59.63 | 32.30 | 0.508 | 21.034 |
| 125 | 0.679 | 17.54 | 14.73 | 61.38 | 34.80 | 0.592 | 22.479 |
| 150 | 0.684 | 18.28 | 14.93 | 62.43 | 36.37 | 0.681 | 23.427 |
| 200 | 0.689 | 19.10 | 15.13 | 63.55 | 38.12 | 0.868 | 24.586 |
| 250 | 0.692 | 19.52 | 15.22 | 64.10 | 39.00 | 1.061 | 25.291 |
| 300 | 0.694 | 19.76 | 15.27 | 64.40 | 39.49 | 1.257 | 25.798 |
| 350 | 0.694 | 19.91 | 15.30 | 64.59 | 39.80 | 1.455 | 26.205 |
| 400 | 0.695 | 20.00 | 15.32 | 64.71 | 40.00 | 1.655 | 26.558 |

Under 30 K the mesh is too coarse for the few modes that count. By 450 K the strain from warming has passed 1.7% in the mean or 3% in one direction, and a theory of first order gives no value.

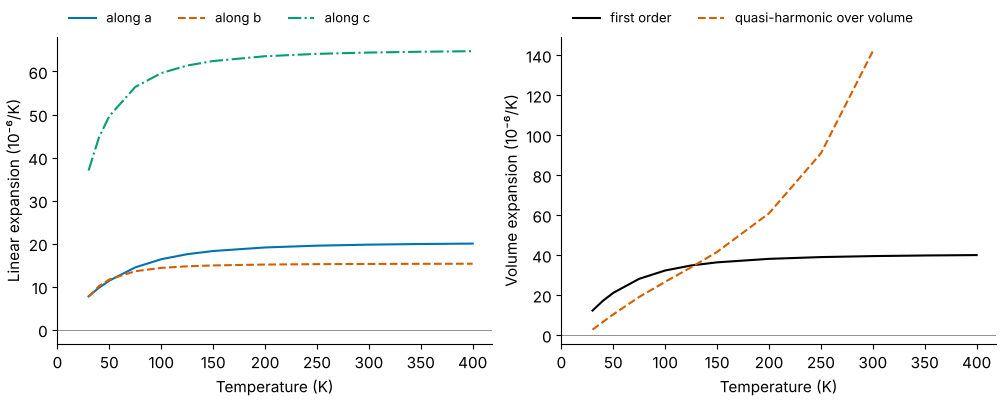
The coefficients of thermal expansion of S116, along the conventional cell's axes to first order (left) and of its volume (right). The first-order curves end before the strain from warming passes 1.7% in the mean or 3% in one direction. The quasi-harmonic curve ends where its least free energy leaves the volumes in the fit, or at 1,000 K.

#### The quasi-harmonic approximation over volume

At each of these volumes the cell's shape and the atoms were relaxed in the static potential, and the phonons were calculated again. Energies are in meV per atom, the static one being measured from the static minimum.

| Change (%) | Volume (Å³/atom) | Static energy | Static pressure (GPa) | Lowest mode (THz) | Mean (THz) | Phonons' free energy at 0 K | 300 K | 600 K | 900 K | In the fit |
| --- | --- | --- | --- | --- | --- | --- | --- | --- | --- | --- |
| −3.5 | 36.378 | 0.90 | 0.134 | 0.10 | 2.922 | 18.13 | −75.21 | −259.41 | −483.87 | no |
| −2.0 | 36.943 | 0.90 | 0.376 | 0.09 | 2.958 | 18.35 | −73.57 | −256.16 | −478.99 | yes |
| −1.0 | 37.320 | 0.23 | 0.191 | 0.12 | 2.952 | 18.32 | −73.25 | −255.50 | −478.00 | yes |
| 0.0 | 37.697 | 0.00 | 0.000 | 0.13 | 2.934 | 18.20 | −73.56 | −256.10 | −478.90 | yes |
| 1.0 | 38.074 | 0.22 | −0.195 | 0.13 | 2.913 | 18.07 | −73.93 | −256.83 | −479.98 | yes |
| 2.0 | 38.451 | 0.95 | −0.418 | 0.13 | 2.884 | 17.89 | −74.69 | −258.31 | −482.19 | yes |
| 3.5 | 39.017 | 1.81 | −0.431 | 0.07 | 2.837 | 17.60 | −77.35 | −263.61 | −490.14 | no |
| 5.0 | 39.582 | 3.70 | −0.594 | 0.07 | 2.802 | 17.38 | −78.72 | −266.29 | −494.14 | no |
| 7.0 | 40.336 | 5.62 | −0.607 | 0.09 | 2.785 | 17.27 | −79.34 | −267.54 | −496.02 | no |
| 9.5 | 41.279 | 6.19 | −0.378 | 0.07 | 2.735 | 16.97 | −83.58 | −276.01 | −508.72 | no |

Modes that are imaginary or under 0.1 THz are left out of the sums, and take their entropy with them. So the fit uses the longest run of volumes round the static one in which a real lowest mode keeps a third of its frequency, the share that is left out changes by under 0.05%, the cell relaxed, and the results lie on smooth curves.

The static energy is fitted by a third-order Birch–Murnaghan curve, which gives the calculated pressures within 0.01 GPa, and the phonons' free energy by a parabola, which misses it at 300 K by at most 0.103 meV per atom. Their sum F is least at the equilibrium volume. There B = V·∂²F/∂V², α = (∂s/∂V)/B with s the entropy, and Cp = Cv + T·V·B·α².

| T (K) | Volume (Å³/atom) | B (GPa) | α volume (10⁻⁶/K) | The same to first order | Cp (J/(K mol of atoms)) |
| --- | --- | --- | --- | --- | --- |
| 0 | 37.8048 | 18.3 | 0.0 | 0.0 | 0.000 |
| 50 | 37.8089 | 17.3 | 10.4 | 21.1 | 14.492 |
| 75 | 37.8233 | 16.4 | 19.1 | 28.1 | 18.388 |
| 100 | 37.8447 | 15.4 | 26.6 | 32.3 | 20.622 |
| 125 | 37.8734 | 14.4 | 33.9 | 34.8 | 21.959 |
| 150 | 37.9092 | 13.5 | 41.6 | 36.4 | 22.811 |
| 200 | 38.0053 | 11.6 | 60.9 | 38.1 | 23.833 |
| 250 | 38.1474 | 9.8 | 90.9 | 39.0 | 24.555 |
| 300 | 38.3653 | 8.1 | 142.0 | 39.5 | 25.485 |

By 350 K the least free energy has left the volumes in the fit, and no value is given.

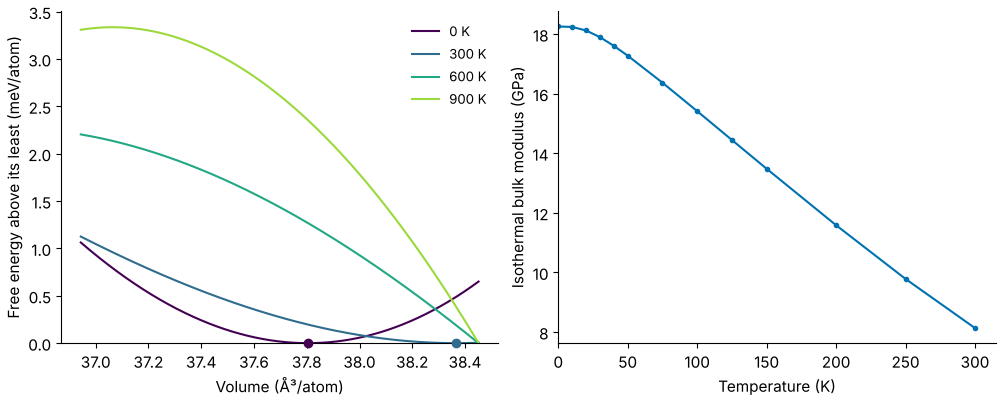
The fitted quasi-harmonic free energy of S116 against volume, each curve measured from its own lowest value, with a dot on each minimum that lies inside the range (left). The bulk modulus is the curvature at the minimum (right).

#### Error bars

The first-order calculation was repeated with a supercell of 80 atoms, a mesh of 14×6×4 and strains of ±1.0%. Its lowest mode is 0.18 THz. At 300 K the two runs give the following.

| Run | α along a (10⁻⁶/K) | along b | along c | α volume | γ = αBV/Cv | Static B (GPa) | Cp (J/(K mol of atoms)) | Entropy (J/(K mol of atoms)) |
| --- | --- | --- | --- | --- | --- | --- | --- | --- |
| Main | 19.76 | 15.27 | 64.40 | 39.49 | 0.69 | 18.82 | 25.80 | 49.23 |
| Repeated | 19.20 | 25.78 | 61.99 | 48.93 | 0.86 | 18.77 | 25.65 | 49.23 |

The fit over volume was repeated without an outer volume.

| Fit | B (GPa) | α volume (10⁻⁶/K) |
| --- | --- | --- |
| All volumes | 8.13 | 141.98 |
| Without the smallest | 12.83 | 69.98 |

The potential was tested against r²SCAN+rVV10 in a cell of 16 atoms of S116, at rest and with every atom moved at random by about 0.06 Å along each axis, one way and then the opposite way. The part of the forces that changes sign is harmonic, and the part that keeps its sign is anharmonic.

| Part | DFT's rms force (eV/Å) | The potential's over DFT's, by least squares | Rms miss |
| --- | --- | --- | --- |
| Harmonic | 0.3808 | 1.11 | 15% |
| Anharmonic | 0.0623 | 1.07 | 22% |

Scaling each set of constants to match DFT gives a further row. The expansion goes as the cubic constants over the square of the harmonic ones, γ as their plain ratio, B as the harmonic ones, and the entropy as −1.5R times their logarithm.

| Value | Source | Arithmetic | Change |
| --- | --- | --- | --- |
| Volume expansion, first order (10⁻⁶/K) | supercell, mesh and strain | 48.93 − 39.49 | 9.44 |
| Volume expansion, first order (10⁻⁶/K) | the two theories | 141.98 − 39.49 | 102.49 |
| Volume expansion, first order (10⁻⁶/K) | the potential against DFT | 39.49 × (1.11²/1.07 − 1) | 5.98 |
| Volume expansion, quasi-harmonic over volume (10⁻⁶/K) | the two theories | 39.49 − 141.98 | −102.49 |
| Volume expansion, quasi-harmonic over volume (10⁻⁶/K) | the fit's range | 69.98 − 141.98 | −72.00 |
| Volume expansion, quasi-harmonic over volume (10⁻⁶/K) | the potential against DFT | 141.98 × (1.11²/1.07 − 1) | 21.51 |
| Grüneisen parameter, αBV/Cv | supercell, mesh and strain | 0.86 − 0.69 | 0.17 |
| Grüneisen parameter, αBV/Cv | the two theories | 102.49 × 0.0176, which is BV/Cv in 10⁶ K | 1.80 |
| Grüneisen parameter, αBV/Cv | the potential against DFT | 0.69 × (1.11/1.07 − 1) | 0.03 |
| Cp (J/(K mol of atoms)) | supercell, mesh and strain | 25.65 − 25.80 | −0.15 |
| Cp (J/(K mol of atoms)) | the expansion's bar | 2 × 103.10/154.25 × 1.47, which is Cp − Cv; 154.25 is the sum of the principal expansions without their signs | 1.97 |
| Vibrational entropy (J/(K mol of atoms)) | supercell, mesh and strain | 49.23 − 49.23 | 0.00 |
| Vibrational entropy (J/(K mol of atoms)) | the potential against DFT | 1.5R × ln 1.11 | 1.30 |
| Static bulk modulus (GPa) | supercell, mesh and strain | 18.77 − 18.82 | −0.05 |
| Static bulk modulus (GPa) | the potential against DFT | 18.82 × (1/1.11 − 1) | −1.87 |
| Bulk modulus, quasi-harmonic over volume (GPa) | the fit's range | 12.83 − 8.13 | 4.70 |
| Bulk modulus, quasi-harmonic over volume (GPa) | the potential against DFT | 8.13 × (1/1.11 − 1) | −0.81 |

A value's bar is the root of the sum of the squares of its changes, and at least one in the last place that is printed.

### The polymorph's values

| At 300 K | Value | Error bar | The bar covers |
| --- | --- | --- | --- |
| Volume expansion, first order (10⁻⁶/K) | 39.5 | ±103.1 | supercell, mesh and strain; the two theories; the potential against DFT |
| Volume expansion, quasi-harmonic over volume (10⁻⁶/K) | 142.0 | ±127.1 | the two theories; the fit's range; the potential against DFT |
| Grüneisen parameter, αBV/Cv | 0.69 | ±1.81 | supercell, mesh and strain; the two theories; the potential against DFT |
| Cp (J/(K mol of atoms)) | 25.80 | ±1.98 | supercell, mesh and strain; the expansion's bar |
| Vibrational entropy (J/(K mol of atoms)) | 49.23 | ±1.30 | supercell, mesh and strain; the potential against DFT |
| Static bulk modulus (GPa) | 18.8 | ±1.9 | supercell, mesh and strain; the potential against DFT |
| Bulk modulus, quasi-harmonic over volume (GPa) | 8.1 | ±4.8 | the fit's range; the potential against DFT |
| Cp (J/(g K)) | 0.172 | ±0.013 | supercell, mesh and strain; the expansion's bar |
| Debye temperature of the hot limit, from the mean square frequency (K) | 214 | not calculated | nothing |

The linear expansion of S116 at 300 K, to first order and in 10⁻⁶/K, is:

| Run | Along a | Along b | Along c | Least principal value | Middle | Greatest |
| --- | --- | --- | --- | --- | --- | --- |
| Main | 19.8 | 15.3 | 64.4 | −57.4 | 19.7 | 77.1 |
| Repeated with other settings | 19.2 | 25.8 | 62.0 | −48.0 | 19.2 | 77.7 |

As a test, six supercells were drawn from the harmonic phonons' own distribution of displacements, with zero-point motion. This is the rms force that the harmonic constants miss in them, as a share of the whole, at the first of 100, 300 and 600 K where it passes 40%. A large share need not shift an element's mean frequency much.

| T (K) | All atoms of S116 | Pd | Fr |
| --- | --- | --- | --- |
| 300 | 28% | 24% | 49% |

No bar covers anharmonicity beyond the quasi-harmonic level or the functional's error. The test against DFT enters only as overall ratios of the forces in a fixed cell, and strains nothing, so the potential's error can be far over these bars, most of all in the bulk modulus. For these phonons DFT's structure of S116 was relaxed afresh in PET-MAD, which changed it by 6.7% in volume and up to 0.97 Å in an atom's place. The phonons are those of the result, which can differ from the search's structure too. For Fr in S116 49% of the rms force isn't harmonic at 300 K, so that element's motion is rough from there. Values above room temperature assume that the phase survives. The electrons' heat capacity is left out.

Relaxed in PET-MAD, S116 has the same structure as S13, with no atom over 0.03 Å from its counterpart. So these values are that one structure's, and can't tell those polymorphs apart.

## Thermal conductivity of the lattice of polymorph S116

The potential here is PET-MAD (pet-mad-s v1.6.0), an open one that learned r²SCAN and covers these elements. It has no spin–orbit coupling, and no bar covers that. Fr is given a mass of 223.02, and the heat and damage of radioactive decay are left out.

Phonons carry heat in two ways. Each mode travels as a particle until it is scattered, which gives κ = Σ c·v·v·τ/V from its heat capacity c, group velocity v and lifetime τ. Where branches lie closer together than their widths, heat also passes between them like a wave. That second part, the coherence, comes from the terms of the Green–Kubo formula that join two different branches at one wave vector, each weighted by a Lorentzian of their difference in frequency with the sum of their widths. It is negligible in simple crystals, but its share grows with temperature, and it can dominate in large or soft cells. Both need the modes' widths, and so the cubic part of the energy.

### Polymorph S116

The structure (16 atoms in the primitive cell) is at rest in the potential, and its harmonic constants come from a supercell of 144 atoms.

#### How anharmonic it is

Six supercells were drawn at each temperature from the harmonic phonons' own distribution of displacements, with zero-point motion and without modes under 0.3 THz. The measure is the rms of the force that the harmonic constants miss, over the rms of the whole force. Perturbation theory is taken here to be rough where that passes 0.4.

| T (K) | All atoms | Pd | Fr |
| --- | --- | --- | --- |
| 100 | 0.180 | 0.151 | 0.358 |
| 300 | 0.277 | 0.241 | 0.486 |
| 600 | 0.374 | 0.343 | 0.584 |

#### Third-order force constants

Each atom of the primitive cell was moved by ±0.03 Å along each axis, together with each atom within 6.75 Å of it, in a supercell of 80 atoms. That took 18,216 supercells. From the force F on a third atom, Φ = −[F(+,+) − F(+,−) − F(−,+) + F(−,−)]/(4h²), where h is the step. The constants were kept for the 9,238 ordered sets of three atoms, the first in the primitive cell, that all lie within that range of one another. They should not depend on the order of the three, and averaging over the orders changed them by 2.03%. They should also sum to zero over any one atom, since moving the whole crystal costs nothing. The cut-off breaks that rule slightly, and restoring it changed them by 2.27%.

#### Widths

A mode decays into two others, or merges with one, at a rate given by the golden rule, and its width is that rate over 2π. The sum runs over a mesh of 450 wave vectors, of which 226 are distinct, with tetrahedra for the conservation of energy. Natural isotopes add a width that doesn't depend on temperature. Widths here are full widths in THz, and a lifetime is τ = 1/(2π × width). These are the optical modes at Γ. The rule fails for a mode that is wider than its frequency, and overstates the isotopes' width in a flat branch.

| Mode | THz | Width at 100 K | 300 K | 600 K | From isotopes | Lifetime at 300 K (ps) |
| --- | --- | --- | --- | --- | --- | --- |
| 4 | 0.79 | 0.0246 | 0.0763 | 0.1530 | 0.0000 | 2.09 |
| 5 | 0.82 | 0.0209 | 0.0646 | 0.1296 | 0.0000 | 2.46 |
| 6 | 0.90 | 0.0140 | 0.0433 | 0.0868 | 0.0000 | 3.68 |
| 7 | 0.93 | 0.0130 | 0.0406 | 0.0816 | 0.0001 | 3.91 |
| 8 | 0.97 | 0.0206 | 0.0640 | 0.1284 | 0.0000 | 2.49 |
| 9 | 0.99 | 0.0919 | 0.2857 | 0.5734 | 0.0000 | 0.557 |
| 10 | 1.03 | 0.0125 | 0.0392 | 0.0787 | 0.0000 | 4.06 |
| 11 | 1.13 | 0.0135 | 0.0417 | 0.0836 | 0.0000 | 3.82 |
| 12 | 1.16 | 0.0081 | 0.0253 | 0.0508 | 0.0000 | 6.29 |
| 13 | 1.20 | 0.0224 | 0.0687 | 0.1377 | 0.0001 | 2.31 |
| 14 | 1.22 | 0.0114 | 0.0357 | 0.0716 | 0.0000 | 4.46 |
| 15 | 1.45 | 0.0209 | 0.0635 | 0.1271 | 0.0000 | 2.51 |
| 16 | 1.54 | 0.0576 | 0.1731 | 0.3462 | 0.0001 | 0.919 |
| 17 | 1.58 | 0.0283 | 0.0868 | 0.1741 | 0.0004 | 1.82 |
| 18 | 1.65 | 0.0515 | 0.1539 | 0.3077 | 0.0000 | 1.03 |
| 19 | 1.90 | 0.0145 | 0.0496 | 0.1006 | 0.0020 | 3.08 |
| 20 | 1.95 | 0.0771 | 0.2362 | 0.4736 | 0.0007 | 0.672 |
| 21 | 2.08 | 0.0259 | 0.0803 | 0.1613 | 0.0006 | 1.97 |
| 22 | 2.14 | 0.1776 | 0.5293 | 1.0581 | 0.0001 | 0.301 |
| 23 | 2.15 | 0.0454 | 0.1499 | 0.3031 | 0.0002 | 1.06 |
| 24 | 2.23 | 0.0232 | 0.0834 | 0.1702 | 0.0002 | 1.90 |
| 25 | 2.37 | 0.0255 | 0.0773 | 0.1548 | 0.0005 | 2.05 |
| 26 | 2.48 | 0.0957 | 0.2825 | 0.5643 | 0.0001 | 0.563 |
| 27 | 2.77 | 0.0234 | 0.0762 | 0.1539 | 0.0025 | 2.02 |
| 28 | 2.80 | 0.0298 | 0.0947 | 0.1906 | 0.0079 | 1.55 |
| 29 | 2.87 | 0.0188 | 0.0576 | 0.1156 | 0.0045 | 2.56 |
| 30 | 2.89 | 0.0200 | 0.0617 | 0.1239 | 0.0064 | 2.34 |
| 31 | 2.95 | 0.0253 | 0.0767 | 0.1536 | 0.0029 | 2.00 |
| 32 | 3.25 | 0.0190 | 0.0583 | 0.1170 | 0.0050 | 2.51 |
| 33 | 3.75 | 0.0330 | 0.1052 | 0.2120 | 0.0023 | 1.48 |
| 34 | 3.94 | 0.0381 | 0.1173 | 0.2354 | 0.0022 | 1.33 |
| 35 | 3.98 | 0.0296 | 0.0983 | 0.1990 | 0.0026 | 1.58 |
| 36 | 3.98 | 0.0349 | 0.1127 | 0.2274 | 0.0028 | 1.38 |
| 37 | 4.00 | 0.0430 | 0.1304 | 0.2612 | 0.0020 | 1.20 |
| 38 | 4.82 | 0.0391 | 0.1188 | 0.2382 | 0.0037 | 1.30 |
| 39 | 4.84 | 0.0394 | 0.1232 | 0.2478 | 0.0044 | 1.25 |
| 40 | 5.02 | 0.0410 | 0.1206 | 0.2409 | 0.0038 | 1.28 |
| 41 | 5.15 | 0.0441 | 0.1288 | 0.2571 | 0.0035 | 1.20 |
| 42 | 5.97 | 0.0489 | 0.1316 | 0.2604 | 0.0033 | 1.18 |
| 43 | 6.12 | 0.0499 | 0.1330 | 0.2627 | 0.0157 | 1.07 |
| 44 | 6.29 | 0.0519 | 0.1366 | 0.2695 | 0.0031 | 1.14 |
| 45 | 6.32 | 0.0569 | 0.1503 | 0.2966 | 0.0328 | 0.869 |
| 46 | 6.36 | 0.0801 | 0.2099 | 0.4138 | 0.0232 | 0.683 |
| 47 | 6.47 | 0.1322 | 0.3433 | 0.6762 | 0.0035 | 0.459 |
| 48 | 6.75 | 0.0662 | 0.1714 | 0.3374 | 0.0071 | 0.891 |

Over the whole mesh at 300 K, with the branches numbered by frequency and the means weighted by heat capacity:

| Branch | Mean THz | Heat capacity (kJ/(m³ K)) | Mean speed (km/s) | Mean width (THz) | Particle conductivity (mW/(m K)) |
| --- | --- | --- | --- | --- | --- |
| 1 | 0.65 | 22.8 | 0.653 | 0.0558 | 22.8 |
| 2 | 0.77 | 22.8 | 0.655 | 0.0640 | 21.3 |
| 3 | 0.85 | 22.8 | 0.628 | 0.0837 | 25.1 |
| 4 | 0.94 | 22.8 | 0.454 | 0.0661 | 6.2 |
| 5 | 1.00 | 22.8 | 0.428 | 0.0719 | 5.2 |
| 6 | 1.05 | 22.8 | 0.327 | 0.0901 | 2.3 |
| 7 | 1.10 | 22.8 | 0.362 | 0.0631 | 4.1 |
| 8 | 1.14 | 22.8 | 0.379 | 0.0656 | 3.9 |
| 9 | 1.20 | 22.8 | 0.388 | 0.0681 | 4.4 |
| 10 | 1.25 | 22.8 | 0.343 | 0.0509 | 4.9 |
| 11 | 1.30 | 22.8 | 0.326 | 0.0440 | 4.3 |
| 12 | 1.35 | 22.8 | 0.368 | 0.0430 | 5.3 |
| 13 | 1.40 | 22.8 | 0.373 | 0.0530 | 4.4 |
| 14 | 1.46 | 22.8 | 0.394 | 0.0575 | 5.6 |
| 15 | 1.53 | 22.8 | 0.398 | 0.1006 | 7.1 |
| 16 | 1.62 | 22.8 | 0.338 | 0.1087 | 5.0 |
| 17 | 1.71 | 22.7 | 0.424 | 0.1396 | 4.8 |
| 18 | 1.80 | 22.7 | 0.467 | 0.2026 | 5.9 |
| 19 | 1.89 | 22.7 | 0.382 | 0.2105 | 2.9 |
| 20 | 1.97 | 22.7 | 0.419 | 0.1731 | 2.8 |
| 21 | 2.06 | 22.7 | 0.547 | 0.2240 | 5.6 |
| 22 | 2.16 | 22.7 | 0.496 | 0.1575 | 4.2 |
| 23 | 2.32 | 22.6 | 0.817 | 0.1371 | 11.8 |
| 24 | 2.46 | 22.6 | 0.683 | 0.1128 | 8.9 |
| 25 | 2.54 | 22.6 | 0.627 | 0.1118 | 6.5 |
| 26 | 2.62 | 22.6 | 0.632 | 0.1070 | 8.6 |
| 27 | 2.76 | 22.5 | 0.408 | 0.0927 | 4.4 |
| 28 | 2.83 | 22.5 | 0.223 | 0.0951 | 0.9 |
| 29 | 2.89 | 22.5 | 0.228 | 0.1029 | 1.1 |
| 30 | 2.96 | 22.5 | 0.492 | 0.0909 | 4.9 |
| 31 | 3.10 | 22.4 | 0.791 | 0.1067 | 10.6 |
| 32 | 3.32 | 22.4 | 0.576 | 0.0859 | 6.6 |
| 33 | 3.60 | 22.3 | 0.956 | 0.1037 | 13.4 |
| 34 | 3.72 | 22.2 | 1.081 | 0.1082 | 16.5 |
| 35 | 3.96 | 22.1 | 1.003 | 0.1215 | 12.9 |
| 36 | 4.11 | 22.1 | 1.184 | 0.1140 | 18.0 |
| 37 | 4.23 | 22.0 | 1.236 | 0.1194 | 19.8 |
| 38 | 4.41 | 22.0 | 1.082 | 0.1264 | 13.3 |
| 39 | 4.65 | 21.9 | 1.386 | 0.1225 | 19.7 |
| 40 | 4.83 | 21.8 | 1.148 | 0.1256 | 14.4 |
| 41 | 5.05 | 21.7 | 0.949 | 0.1353 | 9.7 |
| 42 | 5.66 | 21.4 | 1.214 | 0.1453 | 14.2 |
| 43 | 6.12 | 21.1 | 0.464 | 0.1629 | 1.8 |
| 44 | 6.24 | 21.1 | 0.421 | 0.1800 | 1.8 |
| 45 | 6.39 | 21.0 | 0.423 | 0.2122 | 1.4 |
| 46 | 6.44 | 21.0 | 0.426 | 0.2254 | 1.1 |
| 47 | 6.64 | 20.9 | 0.414 | 0.2626 | 0.9 |
| 48 | 6.75 | 20.8 | 0.230 | 0.2534 | 0.3 |

The heat capacity comes to 1.07 MJ/(m³ K), and the last column to 0.382 W/(m K). The mean mode moves at 0.59 km/s and has a width of 0.12 THz, against a mean spacing between branches of 6.86/48 = 0.14 THz. Weighted by the particle conductivity, the median speed is 1.28 km/s, the median lifetime 1.7 ps and the median mean free path 2.3 nm.

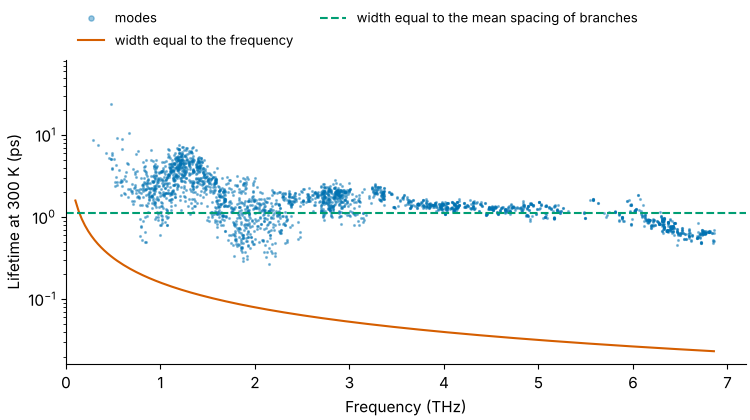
The lifetimes at 300 K of 2,500 modes of S116, picked at random from the mesh's distinct wave vectors. Modes below the dashed line overlap their neighbours, as do some above it where branches crowd. Below the solid line a mode would hardly oscillate, and none of those drawn lies there.

#### The conductivity

Conductivities are in W/(m K). x, y and z are the Cartesian axes in which the conventional cell's unit vectors are a = (−1.000, −0.016, 0.008), b = (−0.198, −0.978, 0.062), c = (−0.134, −0.463, 0.876).

| T (K) | xx | yy | zz | yz | xz | xy | Mean as particles | Mean between branches | Mean in total | Width ÷ frequency, capped at 100%, mean by heat capacity |
| --- | --- | --- | --- | --- | --- | --- | --- | --- | --- | --- |
| 50 | 2.509 | 0.617 | 1.753 | 0.366 | 0.009 | 0.012 | 1.567 | 0.060 | 1.627 | 0.9% |
| 100 | 1.659 | 0.377 | 1.351 | 0.303 | 0.004 | 0.014 | 1.009 | 0.120 | 1.129 | 1.7% |
| 150 | 1.240 | 0.289 | 1.071 | 0.244 | 0.002 | 0.011 | 0.723 | 0.144 | 0.867 | 2.6% |
| 200 | 1.001 | 0.244 | 0.891 | 0.204 | 0.001 | 0.009 | 0.559 | 0.153 | 0.712 | 3.4% |
| 300 | 0.740 | 0.197 | 0.683 | 0.156 | 0.000 | 0.007 | 0.382 | 0.158 | 0.540 | 5.0% |
| 400 | 0.602 | 0.172 | 0.566 | 0.129 | 0.000 | 0.006 | 0.289 | 0.158 | 0.447 | 6.7% |
| 500 | 0.516 | 0.158 | 0.491 | 0.110 | 0.000 | 0.005 | 0.233 | 0.156 | 0.388 | 8.4% |
| 600 | 0.456 | 0.147 | 0.439 | 0.097 | 0.000 | 0.004 | 0.194 | 0.153 | 0.347 | 10.0% |
| 750 | 0.394 | 0.136 | 0.384 | 0.084 | 0.000 | 0.004 | 0.156 | 0.149 | 0.305 | 12.5% |
| 900 | 0.352 | 0.128 | 0.346 | 0.074 | 0.000 | 0.003 | 0.130 | 0.145 | 0.275 | 15.0% |

At 300 K the principal values are 0.151, 0.728 and 0.741, and the terms between branches give 29% of the mean. From 300 to 600 K the mean goes as T to the power −0.64, where particles with a classical heat capacity would give −1. The value at 50 K hangs on few modes, and is the least sure.

With the heat capacity C, the mean conductivity gives the diffusivity κ/C, which sets how fast a change of temperature spreads, and the effusivity √(κC), which sets how much heat a surface takes up.

| T (K) | κ (W/(m K)) | C (MJ/(m³ K)) | Diffusivity (mm²/s) | Effusivity (W √s/(m² K)) |
| --- | --- | --- | --- | --- |
| 100 | 1.13 | 0.906 | 1.25 | 1010 |
| 300 | 0.540 | 1.07 | 0.504 | 760 |
| 600 | 0.347 | 1.09 | 0.318 | 620 |

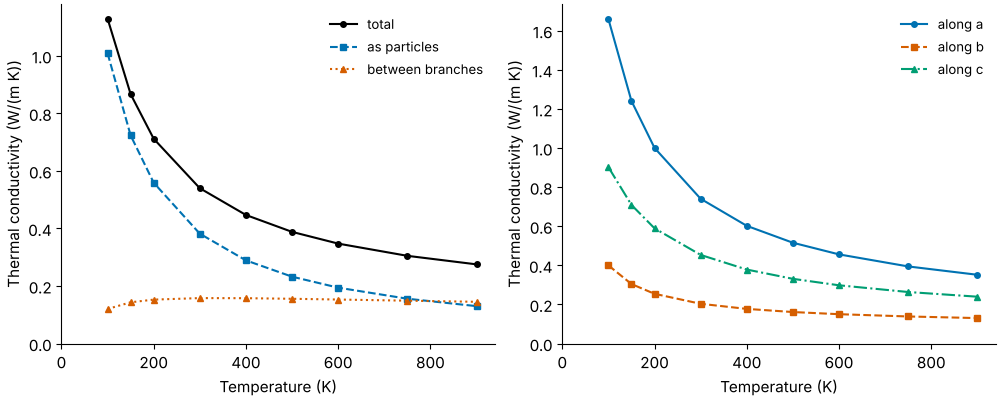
The lattice's thermal conductivity of S116, from the first run (on a mesh, with Lorentzian lines), as the mean over directions with its two parts (left), and in total along the conventional cell's axes (right).

#### Which phonons carry it

| Frequency (THz) | Particle conductivity at 300 K (mW/(m K)) |
| --- | --- |
| 0.00 to 0.34 | 10.8 |
| 0.34 to 0.69 | 46.3 |
| 0.69 to 1.03 | 24.9 |
| 1.03 to 1.37 | 32.2 |
| 1.37 to 1.71 | 22.5 |
| 1.71 to 2.06 | 16.2 |
| 2.06 to 2.40 | 17.2 |
| 2.40 to 2.74 | 26.8 |
| 2.74 to 3.09 | 11.1 |
| 3.09 to 3.43 | 16.4 |
| 3.43 to 3.77 | 20.8 |
| 3.77 to 4.11 | 31.6 |
| 4.11 to 4.46 | 33.1 |
| 4.46 to 4.80 | 31.9 |
| 4.80 to 5.14 | 17.1 |
| 5.14 to 5.49 | 6.7 |
| 5.49 to 5.83 | 7.1 |
| 5.83 to 6.17 | 4.5 |
| 6.17 to 6.51 | 3.1 |
| 6.51 to 6.86 | 1.4 |

| Mean free path up to (nm) | Share of the particle conductivity |
| --- | --- |
| 0.24 | 0.4% |
| 0.48 | 2.4% |
| 0.96 | 9.3% |
| 1.9 | 37.0% |
| 3.9 | 78.3% |
| 7.7 | 89.7% |
| 15 | 94.1% |
| 31 | 96.7% |
| 62 | 98.4% |

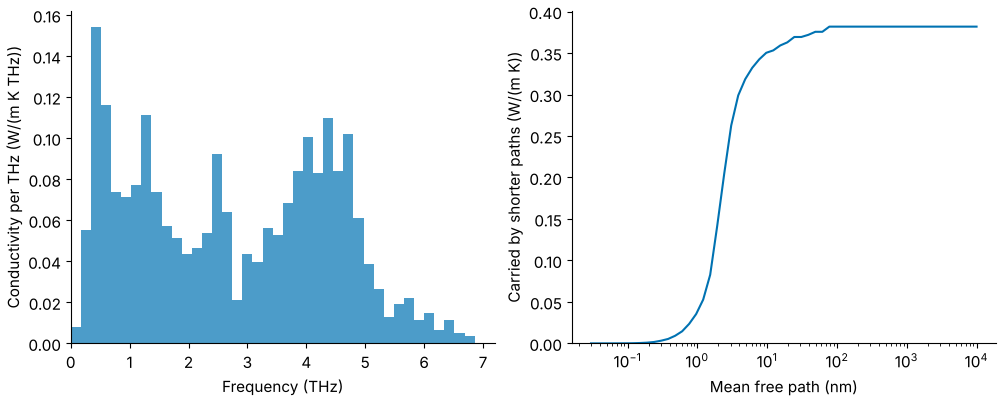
Which phonons of S116 carry the particle part of the conductivity at 300 K, by frequency (left) and accumulated over mean free path (right). Half of it comes from under 2.6 THz, and half from paths shorter than 2.3 nm.

Walls a distance L apart add a rate of about v/L to each mode. This is the mean conductivity with them, taking the terms between branches as unchanged, beside that of an isotopically pure crystal.

| T (K) | Large crystal | L = 10 nm | L = 30 nm | L = 100 nm | L = 1,000 nm | No isotopes |
| --- | --- | --- | --- | --- | --- | --- |
| 100 | 1.13 | 0.665 | 0.873 | 1.02 | 1.11 | 1.16 |
| 300 | 0.540 | 0.451 | 0.499 | 0.524 | 0.538 | 0.545 |
| 600 | 0.347 | 0.319 | 0.335 | 0.343 | 0.347 | 0.349 |

#### Convergence

At 300 K, as means over directions in W/(m K):

| Run | Wave vectors | Range of the constants (Å) | As particles | Between branches | Total |
| --- | --- | --- | --- | --- | --- |
| Main | 450 | 6.75 | 0.382 | 0.158 | 0.540 |
| Coarser mesh | 200 | 6.75 | 0.334 | 0.190 | 0.524 |
| Coarser mesh and shorter range | 200 | 5.43 | 0.444 | 0.184 | 0.628 |

The bar below also uses the test against r²SCAN+rVV10 that was made for the thermal expansion, in which the potential's harmonic forces were 1.11 times DFT's, and its anharmonic ones 1.07 times.

The runs' differences give an error bar on the mean at 300 K. Where the finer mesh gives more, what a mesh misses is taken to go as its spacing. The particle part goes as the harmonic constants to the power 3.5, over the square of the cubic ones, and the coherence roughly as the root of the harmonic ones. Scaling each set to match DFT's forces gives the last two rows.

| Source | Arithmetic | Change (W/(m K)) |
| --- | --- | --- |
| Mesh, carried on to an endless one | (0.540 − 0.524)/(∛(450/200) − 1) | 0.052 |
| Range of the constants | 0.628 − 0.524 | 0.104 |
| The potential against DFT, in the particle part | 0.382 × (1.07²/1.11^3.5 − 1) | −0.078 |
| The potential against DFT, in the coherence | 0.158 × (1/√1.11 − 1) | −0.008 |

The root of the sum of their squares is 0.140 W/(m K).

A finite mesh misses the longest sound waves, and relaxation times treat collisions that keep the crystal momentum as if they resisted the flow. Both tend to make the value too low, and leaving out four-phonon scattering and defects makes it too high.

### The polymorph's values

At 300 K the mean is 0.54 ± 0.14 W/(m K). That bar is the mean's alone, and covers the mesh and the range of the third-order constants, and the potential's difference from DFT. It doesn't cover the harmonic supercell's size, four-phonon scattering, the shift of frequencies with temperature or defects, which may matter more.

At 300 K S116 conducts 0.740, 0.204 and 0.453 W/(m K) along its conventional axes a, b and c. Half of its particle part comes from mean free paths under 2.3 nm, and grains of 30 nm would bring the mean down to 0.499 W/(m K).

In S116 a shorter range for the third-order constants changes the value by 20%, so it isn't converged in that range. This is the lattice's part alone. If it is a metal, as in the DFT that relaxed it, the electrons carry heat too and scatter the phonons, and both are left out. For these phonons DFT's structure of S116 was relaxed afresh in PET-MAD, which changed it by 6.7% in volume and up to 0.97 Å in an atom's place. The phonons are those of the result, which can differ from the search's structure too. For Fr in S116 49% of the rms force isn't harmonic at 300 K, so that element's motion is rough from there. The values are for a perfect crystal, and assume that the phase survives at each temperature.

Relaxed in PET-MAD, S116 has the same structure as S13, with no atom over 0.03 Å from its counterpart. So these values are that one structure's, and can't tell those polymorphs apart.



## Powder patterns and thermal motion of polymorph S116

DFT here is VASP in r²SCAN+rVV10.

The potential here is PET-MAD (pet-mad-s v1.6.0), an open one that learned r²SCAN and covers these elements. It has no spin–orbit coupling, and no bar covers that. Fr is given a mass of 223.02, and the heat and damage of radioactive decay are left out.

A powder pattern is how a laboratory would recognise the phase. The lines' places follow from the cell by Bragg's law, λ = 2d sin θ, and their strengths from the structure factor F = Σ f·exp(−2π² g·U·g)·exp(2πi g·r), summed over the atoms. Here g is the reciprocal vector of length 1/d, r an atom's place, U its tensor of mean square displacements, and f its scattering strength. For X-rays f starts at the atomic number and falls with sin θ/λ, and for neutrons it's a fixed length, which doesn't grow with the atomic number. Both come from standard tables for neutral, natural atoms. The wavelength is set to λ = 1.5406 Å (copper Kα₁) throughout.

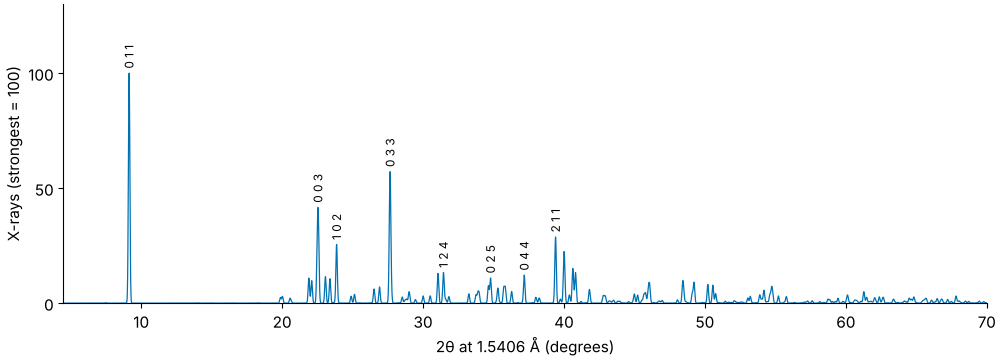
The calculated powder pattern of S116, for X-rays. Lines are given a full width of 0.12°, and some strong peaks are labelled, in the conventional cell of S116, by the reflection that adds the most at their top.

### Polymorph S116

DFT's static cell, in P1, has a = 4.542, b = 10.814 and c = 12.866 Å, with α = 66.5°, β = 80.4° and γ = 78.6°. The thermal strain comes from PET-MAD's phonons in twelve strained cells. To first order it is the elastic compliance times Σ E·γ/V, where E is a mode's energy with its zero-point part, γ its Grüneisen tensor and V the volume. At 300 K that gives 0.63%, −0.03% and 1.89% along a, b and c. The cell then has a = 4.571, b = 10.813 and c = 13.110 Å, with α = 64.7°, β = 80.6° and γ = 78.7°, which is 1.2% larger in volume. The fractional coordinates are left as DFT's.

#### Thermal motion

An atom of mass m has U = Σ E·e·e*/(m·ω²), averaged over the mesh's wave vectors and summed over the branches, where E is a mode's energy with its zero-point part and e the atom's part of its eigenvector. These come from PET-MAD's harmonic phonons, on a mesh of 20×8×6. A finite mesh misses a little of the longest waves' motion. At 300 K the distinct sites have the following, in Å², with B = 8π²U for the mean.

| Element and Wyckoff letter | x | y | z | Least U | Middle | Greatest | Mean U | B |
| --- | --- | --- | --- | --- | --- | --- | --- | --- |
| Pd a | 0.2233 | 0.4016 | 0.0345 | 0.0070 | 0.0072 | 0.0191 | 0.0111 | 0.88 |
| Pd a | 0.7255 | 0.0995 | 0.3321 | 0.0067 | 0.0077 | 0.0219 | 0.0121 | 0.95 |
| Pd a | 0.7228 | 0.7013 | 0.7351 | 0.0068 | 0.0073 | 0.0195 | 0.0112 | 0.89 |
| Pd a | 0.1913 | 0.2454 | 0.2592 | 0.0068 | 0.0073 | 0.0196 | 0.0113 | 0.89 |
| Pd a | 0.6901 | 0.5453 | 0.9601 | 0.0070 | 0.0073 | 0.0192 | 0.0112 | 0.88 |
| Pd a | 0.1889 | 0.8466 | 0.6617 | 0.0066 | 0.0076 | 0.0219 | 0.0120 | 0.95 |
| Pd a | 0.2076 | 0.6225 | 0.8461 | 0.0062 | 0.0064 | 0.0394 | 0.0173 | 1.37 |
| Pd a | 0.2044 | 0.0271 | 0.4491 | 0.0061 | 0.0067 | 0.0355 | 0.0161 | 1.27 |
| Pd a | 0.7102 | 0.9189 | 0.5446 | 0.0061 | 0.0067 | 0.0365 | 0.0164 | 1.30 |
| Pd a | 0.7061 | 0.3244 | 0.1484 | 0.0062 | 0.0064 | 0.0388 | 0.0171 | 1.35 |
| Fr a | 0.8463 | 0.3457 | 0.8296 | 0.0146 | 0.0217 | 0.0223 | 0.0195 | 1.54 |
| Fr a | 0.3421 | 0.6849 | 0.4971 | 0.0150 | 0.0259 | 0.0283 | 0.0230 | 1.82 |
| Fr a | 0.3458 | 0.0258 | 0.1510 | 0.0138 | 0.0245 | 0.0285 | 0.0223 | 1.76 |
| Fr a | 0.5709 | 0.2617 | 0.4965 | 0.0145 | 0.0248 | 0.0272 | 0.0221 | 1.75 |
| Fr a | 0.0614 | 0.6019 | 0.1642 | 0.0145 | 0.0194 | 0.0218 | 0.0186 | 1.47 |
| Fr a | 0.5672 | 0.9223 | 0.8416 | 0.0140 | 0.0232 | 0.0245 | 0.0206 | 1.63 |

| T (K) | Mean U of Pd | Mean U of Fr |
| --- | --- | --- |
| 0 | 0.0017 | 0.0018 |
| 100 | 0.0048 | 0.0072 |
| 200 | 0.0092 | 0.0141 |
| 300 | 0.0136 | 0.0210 |
| 400 | 0.0180 | 0.0280 |
| 600 | 0.0270 | 0.0420 |
| 900 | 0.0404 | 0.0629 |

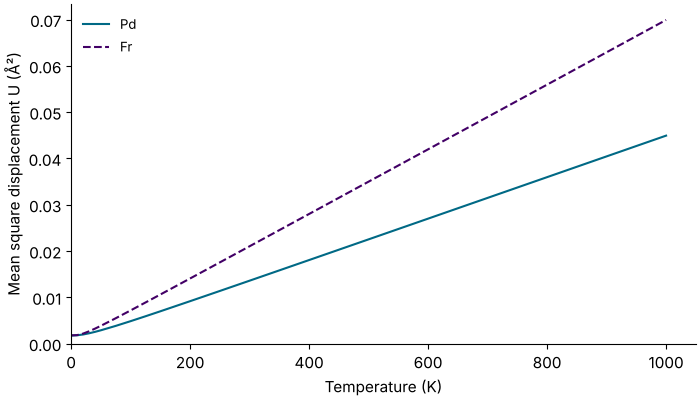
The harmonic mean square displacement along one direction in S116, averaged over directions and over each element's atoms. What remains at 0 K is zero-point motion.

#### The strongest X-ray line, worked through

For 0 1 1, d = 9.6656 Å, so 2θ = 9.14° and sin θ/λ = 0.0517 per Å. Each element's sum is over its atoms in the calculated cell of 16, and holds their phases and thermal factors.

| Element | f (electrons) | Sum, real part | Imaginary part |
| --- | --- | --- | --- |
| Pd | 45.18 | −9.622 | 1.815 |
| Fr | 85.22 | 1.546 | −0.291 |

Adding f times each sum gives |F| = 308.3 electrons. The line's strength is |F|² times the number of equivalent reflections, 2, times the Lorentz and polarisation factor (1 + cos²2θ)/(sin²θ·cos θ) = 311.9.

#### Lines

From 2θ = 3.1° to 70°, 109 distinct reflections reach 1% of the strongest for X-rays. Reflections that overlap are listed apart.

| h k l | d (Å) | 2θ (°) | Equivalents | X-ray F (electrons) | X-ray strength (strongest = 100) |
| --- | --- | --- | --- | --- | --- |
| 0 1 1 | 9.6656 | 9.14 | 2 | 308.3 | 100.0 |
| 1 0 0 | 4.4638 | 19.87 | 2 | 105.6 | 2.4 |
| 1 1 1 | 4.4312 | 20.02 | 2 | 117.1 | 2.9 |
| 0 1 −2 | 4.3181 | 20.55 | 2 | 91.3 | 1.7 |
| 1 0 −1 | 4.0562 | 21.89 | 2 | 247.6 | 10.9 |
| 1 1 2 | 4.0199 | 22.10 | 2 | 237.1 | 9.8 |
| 0 2 −1 | 3.9491 | 22.50 | 2 | 382.1 | 24.5 |
| 0 0 3 | 3.9361 | 22.57 | 2 | 424.5 | 30.0 |
| 1 −1 0 | 3.8520 | 23.07 | 2 | 269.1 | 11.5 |
| 1 2 1 | 3.7998 | 23.39 | 2 | 262.4 | 10.6 |
| 1 0 2 | 3.7261 | 23.86 | 2 | 296.4 | 13.0 |
| 1 1 −1 | 3.7255 | 23.87 | 2 | 290.5 | 12.5 |
| 1 −1 1 | 3.5742 | 24.89 | 2 | 149.2 | 3.0 |
| 1 2 0 | 3.5403 | 25.13 | 2 | 169.6 | 3.8 |
| −1 1 2 | 3.3585 | 26.52 | 2 | 227.7 | 6.1 |
| 1 2 3 | 3.3106 | 26.91 | 2 | 247.4 | 7.0 |
| 0 3 0 | 3.2271 | 27.62 | 2 | 364.6 | 14.5 |
| 0 3 3 | 3.2219 | 27.67 | 2 | 649.7 | 45.8 |
| 0 1 4 | 3.2129 | 27.74 | 2 | 202.5 | 4.4 |
| −1 2 1 | 3.1271 | 28.52 | 2 | 161.7 | 2.7 |
| 1 3 2 | 3.0771 | 28.99 | 2 | 184.2 | 3.3 |
| 1 −2 0 | 3.0723 | 29.04 | 2 | 148.2 | 2.1 |
| 1 3 1 | 3.0299 | 29.46 | 2 | 128.0 | 1.6 |
| −1 2 2 | 2.9758 | 30.00 | 2 | 185.7 | 3.1 |
| 1 3 3 | 2.9281 | 30.51 | 2 | 189.3 | 3.2 |
| −1 1 3 | 2.8772 | 31.06 | 2 | 390.5 | 12.9 |
| 1 2 4 | 2.8427 | 31.44 | 2 | 385.0 | 12.2 |
| 1 −2 1 | 2.8402 | 31.47 | 2 | 123.4 | 1.3 |
| 1 0 −3 | 2.8284 | 31.61 | 2 | 133.1 | 1.4 |
| 1 3 0 | 2.8106 | 31.81 | 2 | 129.0 | 1.3 |
| 1 1 4 | 2.8080 | 31.84 | 2 | 142.7 | 1.6 |
| −1 2 3 | 2.6925 | 33.25 | 2 | 235.5 | 4.1 |
| 1 3 4 | 2.6537 | 33.75 | 2 | 219.4 | 3.4 |
| 1 −1 3 | 2.6437 | 33.88 | 2 | 244.8 | 4.2 |
| 1 2 −2 | 2.6365 | 33.98 | 2 | 241.0 | 4.0 |
| 0 4 1 | 2.5878 | 34.64 | 2 | 333.4 | 7.4 |
| 0 2 5 | 2.5768 | 34.79 | 2 | 400.2 | 10.6 |
| −1 3 1 | 2.5399 | 35.31 | 2 | 314.5 | 6.3 |
| −1 3 2 | 2.5115 | 35.72 | 2 | 306.3 | 5.9 |
| 1 4 2 | 2.5041 | 35.83 | 2 | 324.4 | 6.5 |
| 1 4 3 | 2.4741 | 36.28 | 2 | 290.3 | 5.1 |
| 0 4 4 | 2.4164 | 37.18 | 2 | 456.3 | 11.9 |
| 1 0 −4 | 2.3661 | 38.00 | 2 | 211.5 | 2.4 |
| 1 1 5 | 2.3517 | 38.24 | 2 | 203.6 | 2.2 |
| 1 −3 1 | 2.2882 | 39.34 | 2 | 201.8 | 2.1 |
| 2 1 1 | 2.2850 | 39.40 | 2 | 740.9 | 27.6 |
| 1 4 0 | 2.2661 | 39.74 | 2 | 189.3 | 1.8 |
| 1 −1 4 | 2.2530 | 39.98 | 2 | 492.2 | 11.8 |
| 1 2 −3 | 2.2506 | 40.03 | 2 | 514.3 | 12.9 |
| 2 0 0 | 2.2319 | 40.38 | 2 | 273.8 | 3.6 |
| 1 −2 3 | 2.2193 | 40.62 | 2 | 550.5 | 14.3 |
| 2 2 2 | 2.2156 | 40.69 | 2 | 205.6 | 2.0 |
| 1 3 −2 | 2.2089 | 40.82 | 2 | 532.0 | 13.2 |
| 0 2 −4 | 2.1591 | 41.80 | 2 | 342.9 | 5.2 |
| 0 5 2 | 2.1127 | 42.77 | 2 | 244.1 | 2.5 |
| 0 3 −3 | 2.1091 | 42.84 | 2 | 207.5 | 1.8 |
| 0 3 6 | 2.1047 | 42.94 | 2 | 230.7 | 2.2 |
| 1 0 −5 | 2.0137 | 44.98 | 2 | 285.1 | 3.0 |
| 1 −4 0 | 2.0119 | 45.02 | 2 | 176.9 | 1.2 |
| 1 1 6 | 2.0034 | 45.22 | 2 | 307.4 | 3.5 |
| 1 5 1 | 1.9909 | 45.52 | 2 | 186.7 | 1.3 |
| 2 −1 2 | 1.9851 | 45.66 | 2 | 315.1 | 3.6 |
| 2 1 −2 | 1.9803 | 45.78 | 2 | 337.0 | 4.1 |
| 0 4 −2 | 1.9745 | 45.92 | 2 | 182.9 | 1.2 |
| 2 1 4 | 1.9720 | 45.99 | 2 | 329.1 | 3.9 |
| 2 3 0 | 1.9705 | 46.02 | 2 | 282.8 | 2.8 |
| 0 0 6 | 1.9680 | 46.08 | 2 | 409.7 | 5.9 |
| 0 5 5 | 1.9331 | 46.97 | 2 | 173.5 | 1.0 |
| 1 −4 1 | 1.8920 | 48.05 | 2 | 210.7 | 1.4 |
| −2 2 2 | 1.8784 | 48.42 | 2 | 502.4 | 8.0 |
| 2 −2 1 | 1.8759 | 48.49 | 2 | 266.5 | 2.2 |
| 1 5 0 | 1.8758 | 48.49 | 2 | 229.6 | 1.7 |
| 2 4 1 | 1.8540 | 49.10 | 2 | 315.5 | 3.1 |
| 2 2 5 | 1.8539 | 49.10 | 2 | 191.1 | 1.1 |
| 2 4 4 | 1.8496 | 49.22 | 2 | 539.3 | 8.9 |
| −1 1 6 | 1.8158 | 50.20 | 2 | 524.5 | 8.0 |
| 1 2 7 | 1.8038 | 50.56 | 2 | 514.1 | 7.6 |
| 0 5 −1 | 1.7973 | 50.76 | 2 | 383.0 | 4.2 |
| 2 −3 0 | 1.7252 | 53.04 | 2 | 295.9 | 2.3 |
| −2 1 4 | 1.7199 | 53.22 | 2 | 341.4 | 3.0 |
| 2 5 2 | 1.7008 | 53.86 | 2 | 246.7 | 1.5 |
| 2 3 6 | 1.6996 | 53.90 | 2 | 306.8 | 2.3 |
| 1 −5 0 | 1.6913 | 54.19 | 2 | 473.2 | 5.5 |
| −1 4 6 | 1.6796 | 54.60 | 2 | 354.5 | 3.0 |
| 1 6 1 | 1.6761 | 54.72 | 2 | 469.2 | 5.3 |
| −2 3 3 | 1.6740 | 54.79 | 2 | 405.0 | 3.9 |
| 1 5 7 | 1.6623 | 55.21 | 2 | 364.7 | 3.1 |
| 2 5 5 | 1.6468 | 55.78 | 2 | 346.1 | 2.7 |
| 2 −1 5 | 1.5709 | 58.73 | 2 | 290.3 | 1.7 |
| 2 3 −3 | 1.5678 | 58.86 | 2 | 272.0 | 1.5 |
| −1 5 6 | 1.5538 | 59.44 | 2 | 287.8 | 1.6 |
| 1 6 7 | 1.5380 | 60.11 | 2 | 284.4 | 1.6 |
| 0 7 4 | 1.5115 | 61.28 | 2 | 463.7 | 4.0 |
| 0 5 8 | 1.5071 | 61.47 | 2 | 349.0 | 2.2 |
| 2 1 −5 | 1.4948 | 62.04 | 2 | 343.5 | 2.1 |
| 2 1 7 | 1.4876 | 62.37 | 2 | 337.0 | 2.0 |
| −1 6 5 | 1.4812 | 62.67 | 2 | 302.4 | 1.6 |
| 1 7 6 | 1.4663 | 63.38 | 2 | 301.8 | 1.6 |
| 1 1 −7 | 1.4439 | 64.48 | 2 | 274.7 | 1.3 |
| 1 0 8 | 1.4407 | 64.64 | 2 | 278.1 | 1.3 |
| 0 3 9 | 1.4370 | 64.83 | 2 | 328.3 | 1.8 |
| 0 2 −7 | 1.4228 | 65.56 | 2 | 272.9 | 1.2 |
| 2 −4 2 | 1.4201 | 65.70 | 2 | 311.0 | 1.5 |
| 3 0 −2 | 1.4129 | 66.07 | 2 | 268.6 | 1.1 |
| 2 6 0 | 1.4053 | 66.48 | 2 | 330.5 | 1.7 |
| 3 3 5 | 1.4006 | 66.73 | 2 | 259.5 | 1.0 |
| 1 −5 3 | 1.3990 | 66.82 | 2 | 291.5 | 1.3 |
| 1 6 −2 | 1.3918 | 67.21 | 2 | 293.8 | 1.3 |
| 0 7 7 | 1.3808 | 67.82 | 2 | 367.1 | 2.0 |

### Limits

As a test, six supercells were drawn from the harmonic phonons' own distribution of displacements, with zero-point motion. This is the rms force that the harmonic constants miss in them, as a share of the whole, at the first of 100, 300 and 600 K where it passes 40%. A large share need not shift an element's mean frequency much.

| T (K) | All atoms of S116 | Pd | Fr |
| --- | --- | --- | --- |
| 300 | 28% | 24% | 49% |

Texture, absorption, anomalous scattering and diffuse scattering are left out. The peaks' angles have no error bar, since PET-MAD's relaxed structure is too far from DFT's for their lines to be compared. For these phonons DFT's structure of S116 was relaxed afresh in PET-MAD, which changed it by 6.7% in volume and up to 0.97 Å in an atom's place. Only the thermal motion and expansion come from the result, which can differ from the search's structure too. For Fr in S116 49% of the rms force isn't harmonic at 300 K, so that element's motion is rough from there. No neutron scattering length is tabulated for Fr in pymatgen, so there is no neutron pattern.

Relaxed in PET-MAD, S116 has the same structure as S13, with no atom over 0.03 Å from its counterpart. So the thermal motion and expansion here are that one structure's, and can't tell those polymorphs apart.

## Local structure and the atoms' vibrations of polymorph S116

The potential here is PET-MAD (pet-mad-s v1.6.0), an open one that learned r²SCAN and covers these elements. It has no spin–orbit coupling, and no bar covers that. Fr is given a mass of 223.02, and the heat and damage of radioactive decay are left out.

Total scattering and X-ray absorption fine structure see distances between atoms, blurred by vibration. Neighbours tend to move together, so the blur is less than their separate motions would give. For two atoms joined by the unit vector d, the mean square relative displacement is σ² = d·U₁·d + d·U₂·d − 2⟨(d·u₁)(d·u₂)⟩, where U is an atom's own mean square displacement and the last term is summed over all the phonons with their phases.

### Polymorph S116

The phonons are PET-MAD's, from a supercell of 144 atoms and a mesh of 20×8×6 wave vectors. Distances are those of its static structure, with no thermal expansion.

#### Near contacts

Each row is a set of contacts that symmetry makes equal, in the first shell of its two elements. Two elements are listed if their shortest distance is within 1.25 times the larger of their nearest-neighbour distances. A shell ends at the widest gap in their distances that begins within 1.35 times the shortest. σ² is in Å². The last column is the share of the two atoms' separate motion at 300 K that their moving together removes.

| Pair | Length (Å) | In the primitive cell | σ² at 20 K | σ² at 100 K | σ² at 200 K | σ² at 300 K | σ² at 450 K | σ² at 600 K | Correlation |
| --- | --- | --- | --- | --- | --- | --- | --- | --- | --- |
| Pd–Pd | 2.629 | 1 | 0.0017 | 0.0021 | 0.0033 | 0.0047 | 0.0068 | 0.0089 | 65% |
| Pd–Pd | 2.630 | 1 | 0.0017 | 0.0021 | 0.0033 | 0.0047 | 0.0068 | 0.0090 | 65% |
| Pd–Pd | 2.636 | 1 | 0.0017 | 0.0021 | 0.0033 | 0.0046 | 0.0067 | 0.0088 | 65% |
| Pd–Pd | 2.636 | 1 | 0.0017 | 0.0021 | 0.0033 | 0.0046 | 0.0067 | 0.0088 | 65% |
| Pd–Pd | 2.645 | 1 | 0.0018 | 0.0023 | 0.0036 | 0.0051 | 0.0074 | 0.0097 | 65% |
| Pd–Pd | 2.647 | 1 | 0.0018 | 0.0023 | 0.0036 | 0.0051 | 0.0074 | 0.0098 | 65% |
| Pd–Pd | 2.648 | 1 | 0.0018 | 0.0023 | 0.0036 | 0.0051 | 0.0075 | 0.0099 | 65% |
| Pd–Pd | 2.649 | 1 | 0.0018 | 0.0023 | 0.0036 | 0.0051 | 0.0074 | 0.0098 | 65% |
| Pd–Pd | 2.652 | 1 | 0.0018 | 0.0023 | 0.0036 | 0.0051 | 0.0074 | 0.0098 | 63% |
| Pd–Pd | 2.652 | 1 | 0.0018 | 0.0023 | 0.0036 | 0.0051 | 0.0074 | 0.0098 | 62% |
| Pd–Pd | 2.656 | 1 | 0.0018 | 0.0023 | 0.0037 | 0.0052 | 0.0076 | 0.0100 | 64% |
| Pd–Pd | 2.656 | 1 | 0.0018 | 0.0023 | 0.0036 | 0.0052 | 0.0075 | 0.0100 | 63% |
| Pd–Pd | 2.656 | 1 | 0.0018 | 0.0023 | 0.0037 | 0.0052 | 0.0076 | 0.0100 | 63% |
| Pd–Pd | 2.657 | 1 | 0.0018 | 0.0023 | 0.0037 | 0.0053 | 0.0077 | 0.0101 | 64% |
| Pd–Pd | 2.658 | 2 | 0.0018 | 0.0023 | 0.0037 | 0.0052 | 0.0076 | 0.0101 | 64% |
| Pd–Pd | 2.668 | 1 | 0.0019 | 0.0024 | 0.0038 | 0.0054 | 0.0079 | 0.0104 | 62% |
| Pd–Pd | 2.672 | 1 | 0.0019 | 0.0024 | 0.0039 | 0.0055 | 0.0080 | 0.0106 | 62% |
| Pd–Pd | 2.682 | 1 | 0.0019 | 0.0025 | 0.0040 | 0.0057 | 0.0084 | 0.0111 | 64% |
| Pd–Pd | 2.684 | 1 | 0.0019 | 0.0025 | 0.0040 | 0.0058 | 0.0084 | 0.0111 | 64% |
| Pd–Pd | 2.686 | 2 | 0.0019 | 0.0026 | 0.0041 | 0.0058 | 0.0086 | 0.0113 | 63% |
| Pd–Pd | 2.721 | 1 | 0.0021 | 0.0028 | 0.0046 | 0.0066 | 0.0097 | 0.0128 | 58% |
| Pd–Pd | 2.723 | 1 | 0.0021 | 0.0028 | 0.0046 | 0.0066 | 0.0098 | 0.0129 | 58% |
| Pd–Pd | 2.737 | 1 | 0.0022 | 0.0030 | 0.0050 | 0.0072 | 0.0106 | 0.0140 | 56% |
| Pd–Pd | 2.738 | 1 | 0.0022 | 0.0030 | 0.0051 | 0.0073 | 0.0107 | 0.0142 | 55% |
| Pd–Pd | 2.744 | 1 | 0.0022 | 0.0031 | 0.0052 | 0.0075 | 0.0110 | 0.0146 | 55% |
| Pd–Pd | 2.744 | 1 | 0.0022 | 0.0031 | 0.0051 | 0.0074 | 0.0109 | 0.0145 | 55% |
| Pd–Pd | 2.745 | 1 | 0.0022 | 0.0031 | 0.0052 | 0.0075 | 0.0111 | 0.0147 | 55% |
| Pd–Pd | 2.746 | 1 | 0.0022 | 0.0031 | 0.0052 | 0.0075 | 0.0110 | 0.0146 | 55% |
| Fr–Pd | 3.252 | 1 | 0.0025 | 0.0044 | 0.0080 | 0.0117 | 0.0174 | 0.0232 | 65% |
| Fr–Pd | 3.266 | 1 | 0.0025 | 0.0045 | 0.0082 | 0.0120 | 0.0179 | 0.0238 | 64% |
| Fr–Pd | 3.268 | 1 | 0.0025 | 0.0045 | 0.0081 | 0.0119 | 0.0178 | 0.0236 | 65% |
| Fr–Pd | 3.269 | 1 | 0.0026 | 0.0046 | 0.0084 | 0.0124 | 0.0185 | 0.0246 | 71% |
| Fr–Pd | 3.284 | 1 | 0.0026 | 0.0047 | 0.0086 | 0.0127 | 0.0188 | 0.0250 | 70% |
| Fr–Pd | 3.285 | 1 | 0.0026 | 0.0046 | 0.0083 | 0.0122 | 0.0182 | 0.0242 | 64% |
| Fr–Pd | 3.500 | 2 | 0.0030 | 0.0070 | 0.0132 | 0.0195 | 0.0291 | 0.0387 | 42% |
| Fr–Pd | 3.515 | 1 | 0.0034 | 0.0079 | 0.0150 | 0.0223 | 0.0333 | 0.0443 | 44% |
| Fr–Pd | 3.515 | 1 | 0.0033 | 0.0078 | 0.0147 | 0.0218 | 0.0326 | 0.0434 | 45% |
| Fr–Pd | 3.522 | 1 | 0.0031 | 0.0074 | 0.0140 | 0.0208 | 0.0310 | 0.0413 | 40% |
| Fr–Pd | 3.535 | 1 | 0.0031 | 0.0075 | 0.0141 | 0.0210 | 0.0313 | 0.0416 | 40% |
| Fr–Pd | 3.596 | 1 | 0.0032 | 0.0075 | 0.0142 | 0.0210 | 0.0313 | 0.0417 | 32% |
| Fr–Pd | 3.607 | 1 | 0.0031 | 0.0073 | 0.0138 | 0.0205 | 0.0306 | 0.0408 | 31% |
| Fr–Pd | 3.623 | 1 | 0.0035 | 0.0086 | 0.0165 | 0.0245 | 0.0366 | 0.0487 | 43% |
| Fr–Pd | 3.624 | 1 | 0.0035 | 0.0087 | 0.0165 | 0.0246 | 0.0367 | 0.0489 | 43% |
| Fr–Pd | 3.625 | 1 | 0.0031 | 0.0071 | 0.0135 | 0.0200 | 0.0298 | 0.0397 | 36% |
| Fr–Pd | 3.626 | 1 | 0.0036 | 0.0089 | 0.0171 | 0.0254 | 0.0379 | 0.0505 | 43% |
| Fr–Pd | 3.630 | 1 | 0.0031 | 0.0072 | 0.0136 | 0.0201 | 0.0300 | 0.0400 | 35% |
| Fr–Pd | 3.641 | 1 | 0.0036 | 0.0089 | 0.0169 | 0.0252 | 0.0376 | 0.0501 | 43% |
| Fr–Pd | 3.644 | 1 | 0.0031 | 0.0072 | 0.0137 | 0.0203 | 0.0302 | 0.0402 | 36% |
| Fr–Pd | 3.659 | 1 | 0.0031 | 0.0074 | 0.0140 | 0.0208 | 0.0310 | 0.0413 | 35% |
| Fr–Pd | 3.773 | 1 | 0.0035 | 0.0090 | 0.0172 | 0.0256 | 0.0382 | 0.0509 | 32% |
| Fr–Pd | 3.775 | 1 | 0.0035 | 0.0091 | 0.0175 | 0.0259 | 0.0388 | 0.0516 | 32% |
| Fr–Pd | 3.789 | 1 | 0.0035 | 0.0092 | 0.0175 | 0.0260 | 0.0389 | 0.0518 | 32% |
| Fr–Pd | 3.801 | 1 | 0.0035 | 0.0093 | 0.0177 | 0.0263 | 0.0393 | 0.0524 | 32% |
| Fr–Pd | 3.806 | 1 | 0.0036 | 0.0092 | 0.0176 | 0.0262 | 0.0391 | 0.0521 | 40% |
| Fr–Pd | 3.823 | 1 | 0.0035 | 0.0089 | 0.0170 | 0.0253 | 0.0378 | 0.0503 | 24% |
| Fr–Pd | 3.853 | 1 | 0.0033 | 0.0084 | 0.0159 | 0.0237 | 0.0353 | 0.0470 | 25% |
| Fr–Pd | 3.862 | 1 | 0.0037 | 0.0093 | 0.0179 | 0.0266 | 0.0397 | 0.0529 | 39% |
| Fr–Pd | 3.893 | 1 | 0.0039 | 0.0102 | 0.0196 | 0.0292 | 0.0436 | 0.0581 | 31% |
| Fr–Pd | 3.901 | 1 | 0.0038 | 0.0100 | 0.0192 | 0.0285 | 0.0426 | 0.0567 | 31% |
| Fr–Pd | 3.906 | 1 | 0.0039 | 0.0105 | 0.0202 | 0.0301 | 0.0451 | 0.0600 | 28% |
| Fr–Pd | 3.906 | 1 | 0.0038 | 0.0099 | 0.0191 | 0.0284 | 0.0424 | 0.0565 | 31% |
| Fr–Pd | 3.907 | 1 | 0.0038 | 0.0101 | 0.0193 | 0.0287 | 0.0429 | 0.0572 | 31% |
| Fr–Pd | 3.937 | 1 | 0.0039 | 0.0104 | 0.0199 | 0.0296 | 0.0443 | 0.0590 | 31% |
| Fr–Pd | 3.983 | 1 | 0.0039 | 0.0107 | 0.0206 | 0.0306 | 0.0458 | 0.0610 | 27% |
| Fr–Pd | 3.992 | 1 | 0.0039 | 0.0106 | 0.0203 | 0.0302 | 0.0452 | 0.0602 | 28% |
| Fr–Pd | 4.001 | 1 | 0.0039 | 0.0104 | 0.0199 | 0.0297 | 0.0443 | 0.0590 | 28% |
| Fr–Pd | 4.003 | 1 | 0.0039 | 0.0103 | 0.0198 | 0.0295 | 0.0441 | 0.0587 | 28% |
| Fr–Pd | 4.152 | 1 | 0.0045 | 0.0130 | 0.0252 | 0.0376 | 0.0563 | 0.0750 | 20% |
| Fr–Pd | 4.173 | 1 | 0.0045 | 0.0131 | 0.0254 | 0.0379 | 0.0567 | 0.0755 | 22% |

Where a shell is narrow, a measurement sees its thermal σ² and the static variance of its lengths added together. By kind, and split at any gap of over 0.2 Å, these are:

| Pair | Contacts in the primitive cell | Mean length (Å) | Static variance (Å²) | Thermal σ² at 20 K (Å²) | At 300 K | Range of lengths (Å) | Range of σ² at 300 K |
| --- | --- | --- | --- | --- | --- | --- | --- |
| Pd–Pd | 30 | 2.678 | 0.0015 | 0.0019 | 0.0057 | 2.629 to 2.746 | 0.0046 to 0.0075 |
| Fr–Pd from 3.25 Å | 6 | 3.271 | 0.0001 | 0.0025 | 0.0122 | 3.252 to 3.285 | 0.0117 to 0.0127 |
| Fr–Pd from 3.50 Å | 36 | 3.767 | 0.0346 | 0.0035 | 0.0256 | 3.500 to 4.173 | 0.0195 to 0.0379 |

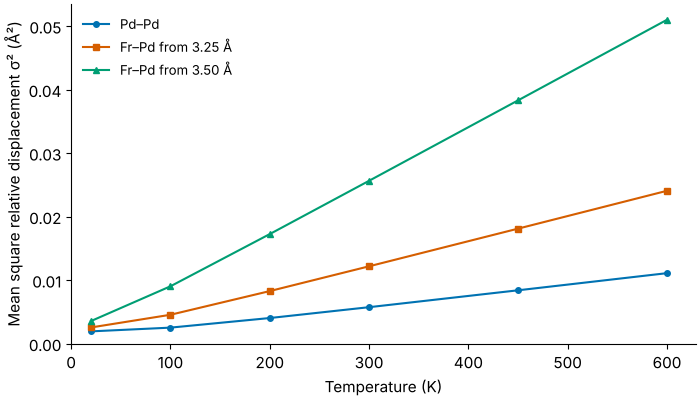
The mean σ² of each kind of near contact in S116. A stiff bond has a small value that rises slowly.

#### Pair distribution

Every pair within 13.5 Å adds a Gaussian of variance σ² at its distance. With ρᵢⱼ(r) the pairs of two elements per Å and per atom, each counted from both of its atoms, ρ the atoms per Å³ and w an element's weight, G(r) = Σ wᵢ·wⱼ·ρᵢⱼ(r)/(⟨w⟩²·r) − 4πr·ρ. Here ρ = 1/37.697. For X-rays w is taken as the atomic number. At 300 K, in 1/Å²:

| r (Å) | X-rays |
| --- | --- |
| 1.20 | −0.40 |
| 1.30 | −0.43 |
| 1.40 | −0.47 |
| 1.50 | −0.50 |
| 1.60 | −0.53 |
| 1.70 | −0.57 |
| 1.80 | −0.60 |
| 1.90 | −0.63 |
| 2.00 | −0.67 |
| 2.10 | −0.70 |
| 2.20 | −0.73 |
| 2.30 | −0.77 |
| 2.40 | −0.79 |
| 2.50 | −0.46 |
| 2.60 | 1.84 |
| 2.70 | 2.55 |
| 2.80 | 0.24 |
| 2.90 | −0.80 |
| 3.00 | −0.94 |
| 3.10 | −0.74 |
| 3.20 | −0.25 |
| 3.30 | 0.07 |
| 3.40 | 0.13 |
| 3.50 | 0.42 |
| 3.60 | 0.73 |
| 3.70 | 0.76 |
| 3.80 | 0.57 |
| 3.90 | 0.27 |
| 4.00 | −0.14 |
| 4.10 | −0.55 |
| 4.20 | −0.80 |
| 4.30 | −0.75 |
| 4.40 | −0.07 |
| 4.50 | 1.41 |
| 4.60 | 1.78 |
| 4.70 | 0.96 |
| 4.80 | 0.55 |
| 4.90 | 0.24 |
| 5.00 | −0.29 |
| 5.10 | −0.57 |
| 5.20 | 0.04 |
| 5.30 | 0.39 |
| 5.40 | −0.18 |
| 5.50 | −0.08 |
| 5.60 | 0.42 |
| 5.70 | 0.54 |
| 5.80 | 0.31 |
| 5.90 | −0.01 |
| 6.00 | −0.32 |
| 6.10 | −0.55 |
| 6.20 | −0.60 |
| 6.30 | −0.55 |
| 6.40 | −0.64 |
| 6.50 | −0.93 |
| 6.60 | −1.27 |
| 6.70 | −1.49 |
| 6.80 | −1.08 |
| 6.90 | 0.35 |
| 7.00 | 0.93 |
| 7.10 | 0.10 |
| 7.20 | −0.11 |
| 7.30 | 0.32 |
| 7.40 | 0.66 |
| 7.50 | 0.62 |
| 7.60 | 0.32 |
| 7.70 | 0.18 |
| 7.80 | 0.59 |
| 7.90 | 0.88 |
| 8.00 | 0.35 |

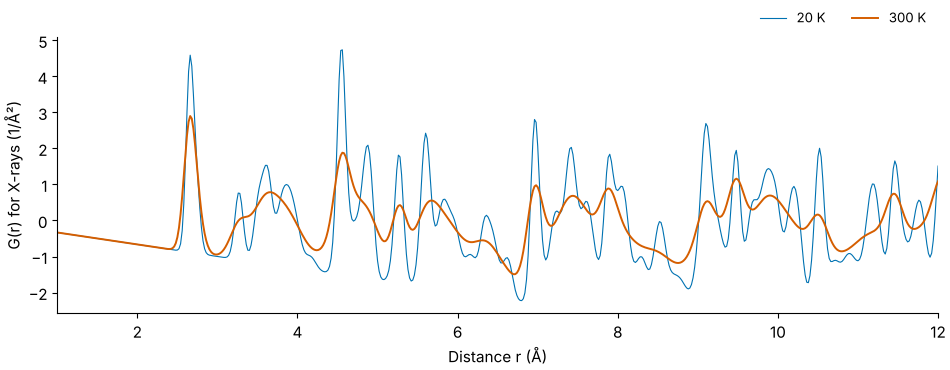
The reduced pair distribution function of S116 at 20 and 300 K, weighted for X-rays. The peaks' widths come from harmonic vibration alone, with no instrument's blur.

#### Kinetic energies and isotopes

An atom's kinetic energy K is half of its share of every mode's energy, and its mean force constant is its mass times its mean square angular frequency. K exceeds the classical 3kT/2 by an amount that, when hot, goes as the force constant over the mass, so among one element's sites the stiffest draws the heavy isotopes most. Modes too soft to count elsewhere are given their classical energy here. For a nominal isotope one unit heavier than the element's mean mass m, whether or not it has one, ln β = (K/kT − 3/2)/(m + 1), to first order in the mass. For the first site below at 300 K that is (40.106/25.852 − 1.5)/(106.42 + 1) = 0.48×10⁻³. Between two phases at equilibrium the difference of their 1000 ln β is the vibrational part of the fractionation, per thousand. In the heaviest elements the nucleus's size matters more.

| Element | Atoms | Nearest neighbour (Å) | K at 20 K (meV) | K at 300 K | K at 600 K | Force constant (N/m) | 1000 ln β at 300 K | At 600 K |
| --- | --- | --- | --- | --- | --- | --- | --- | --- |
| Pd | 1 | 2.656 | 11.665 | 40.106 | 78.225 | 113 | 0.48 | 0.12 |
| Pd | 1 | 2.652 | 11.654 | 40.099 | 78.222 | 113 | 0.48 | 0.12 |
| Pd | 1 | 2.636 | 11.877 | 40.163 | 78.254 | 118 | 0.50 | 0.13 |
| Pd | 1 | 2.636 | 11.825 | 40.154 | 78.250 | 117 | 0.50 | 0.12 |
| Pd | 1 | 2.656 | 11.648 | 40.104 | 78.224 | 113 | 0.48 | 0.12 |
| Pd | 1 | 2.652 | 11.731 | 40.116 | 78.230 | 114 | 0.48 | 0.12 |
| Pd | 1 | 2.645 | 11.942 | 40.337 | 78.344 | 133 | 0.56 | 0.14 |
| Pd | 1 | 2.629 | 12.003 | 40.311 | 78.330 | 131 | 0.55 | 0.14 |
| Pd | 1 | 2.629 | 12.001 | 40.314 | 78.332 | 131 | 0.55 | 0.14 |
| Pd | 1 | 2.648 | 11.940 | 40.334 | 78.343 | 133 | 0.56 | 0.14 |
| Fr | 1 | 3.285 | 5.087 | 38.998 | 77.666 | 39 | 0.04 | 0.01 |
| Fr | 1 | 3.284 | 4.954 | 38.987 | 77.661 | 37 | 0.04 | 0.01 |
| Fr | 1 | 3.266 | 5.045 | 39.000 | 77.667 | 39 | 0.04 | 0.01 |
| Fr | 1 | 3.269 | 5.037 | 38.996 | 77.665 | 39 | 0.04 | 0.01 |
| Fr | 1 | 3.268 | 5.202 | 39.009 | 77.672 | 41 | 0.04 | 0.01 |
| Fr | 1 | 3.252 | 5.145 | 39.009 | 77.672 | 41 | 0.04 | 0.01 |

### Limits

As a test, six supercells were drawn from the harmonic phonons' own distribution of displacements, with zero-point motion. This is the rms force that the harmonic constants miss in them, as a share of the whole, at the first of 100, 300 and 600 K where it passes 40%. A large share need not shift an element's mean frequency much.

| T (K) | All atoms of S116 | Pd | Fr |
| --- | --- | --- | --- |
| 300 | 28% | 24% | 49% |

The motion is harmonic, so the peaks are symmetric. These values have no error bar of their own. For these phonons DFT's structure of S116 was relaxed afresh in PET-MAD, which changed it by 6.7% in volume and up to 0.97 Å in an atom's place. The phonons are those of the result, which can differ from the search's structure too. For Fr in S116 49% of the rms force isn't harmonic at 300 K, so that element's motion is rough from there. No neutron scattering length is tabulated for Fr in pymatgen, so no G(r) is given for neutrons.

Relaxed in PET-MAD, S116 has the same structure as S13, with no atom over 0.03 Å from its counterpart. So these values are that one structure's, and can't tell those polymorphs apart.

## Fermi surface and conduction of Fr3Pd5 (S116)

The bands are VASP's, in r²SCAN, with a Hubbard U where the polymorph has one.

The values are those of state S116, which stands for the polymorph.

The cell, in Å, is the one relaxed in r²SCAN+rVV10, with 16 atoms. Tensors are in its Cartesian frame.

```
    4.5417     0.0472    -0.0262
    2.0257    10.6015     0.6739
    0.0019     5.0282    12.0918
```

The density was found in r²SCAN without spin polarisation or U, in VASP, with plane waves to 500 eV on a 7×4×3 mesh. The levels were then calculated on a 16×8×6 mesh, at 388 distinct points, and BoltzTraP2's Fourier series carried them to a 125×55×45 one. All that took 3391 s on 16 CPUs (AMD EPYC). These are the levels of the 8 bands that come nearest to the Fermi level, in eV from VASP's value of it, at the 120 points where one is nearest.

| k | Band 113 | Band 114 | Band 115 | Band 116 | Band 117 | Band 118 | Band 119 | Band 120 |
| --- | --- | --- | --- | --- | --- | --- | --- | --- |
| (0.5, 0.125, 0) | −0.058 | −0.043 | 0.000 | 0.048 | 0.114 | 0.150 | 0.406 | 0.491 |
| (0.5, 0, 0) | −0.062 | −0.041 | −0.001 | 0.050 | 0.116 | 0.145 | 0.419 | 0.467 |
| (0.5, 0.25, 0) | −0.050 | −0.049 | 0.001 | 0.044 | 0.112 | 0.156 | 0.398 | 0.510 |
| (0.5, 0.375, 0) | −0.059 | −0.042 | 0.001 | 0.043 | 0.112 | 0.152 | 0.407 | 0.494 |
| (0.5, 0.5, 0) | −0.063 | −0.040 | 0.001 | 0.044 | 0.113 | 0.149 | 0.421 | 0.472 |
| (−0.062, −0.375, 0.333) | −0.860 | −0.796 | −0.740 | −0.565 | −0.356 | −0.001 | 0.137 | 0.454 |
| (−0.125, 0.375, 0.5) | −0.823 | −0.768 | −0.549 | −0.338 | −0.288 | −0.249 | −0.162 | −0.001 |
| (−0.062, 0, 0.333) | −0.854 | −0.797 | −0.739 | −0.361 | −0.043 | −0.002 | 0.068 | 0.146 |
| (−0.125, 0.5, 0.333) | −0.824 | −0.797 | −0.756 | −0.488 | −0.432 | −0.002 | 0.035 | 0.334 |
| (0.375, 0.375, 0.333) | −0.697 | −0.358 | −0.241 | 0.003 | 0.053 | 0.184 | 0.262 | 0.672 |
| (0, 0, 0.5) | −0.886 | −0.736 | −0.553 | −0.341 | −0.093 | −0.069 | −0.048 | −0.003 |
| (0.188, 0.375, 0.333) | −0.789 | −0.741 | −0.719 | −0.594 | −0.187 | 0.004 | 0.132 | 0.209 |
| (0.125, −0.375, 0.333) | −0.824 | −0.798 | −0.756 | −0.490 | −0.433 | −0.004 | 0.037 | 0.349 |
| (0, 0.125, 0.333) | −0.872 | −0.789 | −0.734 | −0.320 | −0.155 | 0.005 | 0.077 | 0.186 |
| (0.062, 0.125, 0.333) | −0.854 | −0.798 | −0.739 | −0.364 | −0.076 | −0.005 | 0.123 | 0.168 |
| (−0.125, 0.375, 0.333) | −0.823 | −0.798 | −0.754 | −0.470 | −0.335 | 0.005 | 0.057 | 0.108 |
| (0.125, 0.5, 0.333) | −0.822 | −0.800 | −0.755 | −0.472 | −0.344 | 0.005 | 0.059 | 0.115 |
| (0.375, 0.5, 0.333) | −0.699 | −0.358 | −0.249 | 0.005 | 0.060 | 0.184 | 0.264 | 0.658 |
| (0.5, −0.125, 0.167) | −0.280 | −0.266 | −0.044 | −0.006 | 0.250 | 0.254 | 0.486 | 0.585 |
| (−0.188, 0.375, 0.333) | −0.791 | −0.739 | −0.722 | −0.586 | −0.250 | −0.096 | 0.007 | 0.308 |
| (−0.25, 0.5, 0.333) | −0.738 | −0.721 | −0.511 | −0.467 | −0.381 | −0.077 | 0.007 | 0.750 |
| (0.375, 0, 0) | −0.474 | −0.375 | −0.344 | −0.254 | 0.008 | 0.125 | 0.660 | 0.929 |
| (0.375, 0.125, 0) | −0.473 | −0.385 | −0.343 | −0.258 | 0.008 | 0.125 | 0.788 | 0.902 |
| (−0.375, 0.125, 0) | −0.475 | −0.362 | −0.348 | −0.249 | 0.008 | 0.125 | 0.550 | 0.929 |
| (0.375, 0.25, 0) | −0.473 | −0.384 | −0.343 | −0.257 | 0.008 | 0.125 | 0.780 | 0.901 |
| (−0.375, 0.25, 0) | −0.475 | −0.355 | −0.351 | −0.245 | 0.008 | 0.124 | 0.493 | 0.911 |
| (0.375, 0.375, 0) | −0.475 | −0.374 | −0.345 | −0.254 | 0.008 | 0.125 | 0.646 | 0.933 |
| (−0.375, 0.375, 0) | −0.476 | −0.355 | −0.352 | −0.245 | 0.008 | 0.124 | 0.490 | 0.911 |
| (0.375, 0.5, 0) | −0.476 | −0.362 | −0.349 | −0.248 | 0.008 | 0.125 | 0.540 | 0.931 |
| (0.5, 0.25, 0.167) | −0.280 | −0.265 | −0.041 | −0.008 | 0.247 | 0.257 | 0.498 | 0.580 |
| (0.5, 0.375, 0.167) | −0.281 | −0.266 | −0.040 | −0.008 | 0.246 | 0.257 | 0.488 | 0.585 |
| (−0.375, 0, 0.333) | −0.699 | −0.359 | −0.246 | 0.008 | 0.058 | 0.180 | 0.264 | 0.667 |
| (0.188, −0.375, 0.333) | −0.791 | −0.738 | −0.720 | −0.589 | −0.295 | −0.124 | −0.008 | 0.440 |
| (−0.438, 0.25, 0.5) | −0.698 | −0.604 | −0.164 | −0.008 | 0.349 | 0.357 | 0.446 | 0.516 |
| (0.5, −0.25, 0.167) | −0.279 | −0.267 | −0.045 | −0.009 | 0.249 | 0.256 | 0.496 | 0.587 |
| (−0.375, 0.125, 0.333) | −0.701 | −0.359 | −0.254 | 0.009 | 0.065 | 0.180 | 0.268 | 0.668 |
| (−0.125, 0.125, 0.333) | −0.818 | −0.801 | −0.753 | −0.472 | −0.034 | −0.009 | 0.034 | 0.265 |
| (0.125, 0.25, 0.333) | −0.816 | −0.803 | −0.754 | −0.474 | −0.038 | −0.009 | 0.038 | 0.247 |
| (0.25, −0.25, 0.333) | −0.741 | −0.723 | −0.506 | −0.473 | −0.375 | −0.082 | 0.009 | 0.770 |
| (−0.438, 0.375, 0.5) | −0.698 | −0.602 | −0.163 | −0.009 | 0.349 | 0.357 | 0.447 | 0.519 |
| (−0.188, 0.25, 0.333) | −0.790 | −0.741 | −0.721 | −0.589 | −0.196 | 0.010 | 0.084 | 0.162 |
| (−0.188, −0.25, 0.333) | −0.792 | −0.737 | −0.716 | −0.583 | −0.219 | −0.068 | −0.010 | 0.729 |
| (−0.438, 0.125, 0.5) | −0.698 | −0.602 | −0.162 | −0.010 | 0.347 | 0.357 | 0.450 | 0.517 |
| (−0.188, 0.375, 0.5) | −0.744 | −0.710 | −0.577 | −0.422 | −0.417 | −0.366 | 0.010 | 0.121 |
| (−0.188, 0.125, 0.333) | −0.789 | −0.742 | −0.718 | −0.590 | −0.187 | −0.012 | 0.140 | 0.399 |
| (0.062, 0.25, 0.333) | −0.855 | −0.798 | −0.739 | −0.367 | −0.168 | −0.012 | 0.043 | 0.146 |
| (0.375, 0.25, 0.333) | −0.696 | −0.356 | −0.236 | 0.012 | 0.053 | 0.184 | 0.271 | 0.622 |
| (0.188, 0.5, 0.333) | −0.790 | −0.740 | −0.720 | −0.591 | −0.217 | −0.042 | 0.012 | 0.231 |
| (0.125, 0.125, 0.5) | −0.818 | −0.770 | −0.567 | −0.363 | −0.255 | −0.239 | 0.012 | 0.344 |
| (0.438, 0.5, 0.5) | −0.696 | −0.596 | −0.160 | −0.012 | 0.347 | 0.355 | 0.454 | 0.530 |
| (0.375, −0.375, 0.333) | −0.702 | −0.357 | −0.255 | 0.013 | 0.069 | 0.183 | 0.274 | 0.540 |
| (0.125, 0.5, 0.5) | −0.823 | −0.768 | −0.549 | −0.336 | −0.288 | −0.247 | −0.159 | −0.013 |
| (0.438, 0.25, 0.167) | −0.403 | −0.339 | −0.126 | −0.015 | 0.104 | 0.293 | 0.502 | 0.784 |
| (−0.062, 0.125, 0.333) | −0.854 | −0.797 | −0.739 | −0.364 | −0.133 | 0.015 | 0.112 | 0.158 |
| (0.062, 0.5, 0.333) | −0.860 | −0.798 | −0.740 | −0.499 | −0.361 | 0.015 | 0.089 | 0.144 |
| (0, −0.375, 0.333) | −0.872 | −0.793 | −0.734 | −0.596 | −0.318 | 0.015 | 0.182 | 0.334 |
| (−0.312, 0.375, 0) | −0.535 | −0.485 | −0.382 | −0.185 | −0.152 | 0.016 | 0.379 | 0.891 |
| (0.438, 0.125, 0.167) | −0.404 | −0.343 | −0.121 | −0.016 | 0.108 | 0.291 | 0.468 | 0.804 |
| (−0.438, −0.25, 0.167) | −0.405 | −0.341 | −0.124 | −0.016 | 0.110 | 0.289 | 0.483 | 0.794 |
| (−0.125, 0, 0.333) | −0.817 | −0.801 | −0.754 | −0.468 | −0.045 | 0.016 | 0.115 | 0.292 |
| (0.438, 0, 0.5) | −0.695 | −0.595 | −0.155 | −0.016 | 0.344 | 0.356 | 0.460 | 0.532 |
| (0.5, 0, 0.167) | −0.279 | −0.268 | −0.034 | −0.017 | 0.250 | 0.255 | 0.496 | 0.554 |
| (−0.375, 0.25, 0.333) | −0.703 | −0.357 | −0.259 | 0.017 | 0.075 | 0.179 | 0.281 | 0.553 |
| (−0.375, −0.125, 0.333) | −0.698 | −0.357 | −0.240 | 0.017 | 0.059 | 0.180 | 0.272 | 0.613 |
| (−0.188, 0.125, 0.5) | −0.744 | −0.705 | −0.586 | −0.435 | −0.406 | −0.386 | −0.018 | 0.694 |
| (0.438, 0.375, 0.5) | −0.691 | −0.590 | −0.152 | −0.018 | 0.345 | 0.354 | 0.470 | 0.542 |
| (0.125, 0.125, 0) | −0.871 | −0.798 | −0.762 | −0.677 | 0.019 | 0.294 | 0.437 | 0.547 |
| (0.5, 0.125, 0.167) | −0.278 | −0.268 | −0.033 | −0.020 | 0.249 | 0.257 | 0.516 | 0.541 |
| (0.5, 0.5, 0.167) | −0.279 | −0.269 | −0.033 | −0.020 | 0.247 | 0.258 | 0.499 | 0.557 |
| (0.5, −0.375, 0.167) | −0.277 | −0.269 | −0.036 | −0.020 | 0.248 | 0.258 | 0.515 | 0.550 |
| (0.125, 0.125, 0.333) | −0.815 | −0.803 | −0.755 | −0.471 | −0.043 | 0.020 | 0.103 | 0.309 |
| (−0.188, 0.5, 0.333) | −0.792 | −0.737 | −0.721 | −0.584 | −0.313 | −0.134 | −0.020 | 0.548 |
| (0.375, −0.25, 0.333) | −0.703 | −0.355 | −0.256 | 0.020 | 0.071 | 0.182 | 0.280 | 0.472 |
| (−0.438, −0.375, 0.167) | −0.406 | −0.349 | −0.120 | −0.022 | 0.115 | 0.287 | 0.447 | 0.824 |
| (0.062, −0.375, 0.333) | −0.861 | −0.798 | −0.740 | −0.564 | −0.358 | 0.022 | 0.137 | 0.306 |
| (−0.125, −0.375, 0.333) | −0.824 | −0.796 | −0.757 | −0.493 | −0.420 | −0.030 | 0.022 | 0.629 |
| (0.438, 0.125, 0.5) | −0.690 | −0.589 | −0.147 | −0.022 | 0.344 | 0.355 | 0.480 | 0.541 |
| (0.188, 0, 0.167) | −0.844 | −0.782 | −0.751 | −0.656 | 0.023 | 0.159 | 0.363 | 0.619 |
| (−0.438, −0.125, 0.167) | −0.403 | −0.338 | −0.129 | −0.023 | 0.108 | 0.290 | 0.511 | 0.765 |
| (0.188, 0.25, 0.333) | −0.789 | −0.742 | −0.716 | −0.593 | −0.185 | −0.023 | 0.169 | 0.545 |
| (0.062, −0.25, 0.333) | −0.860 | −0.797 | −0.740 | −0.540 | −0.356 | −0.023 | 0.139 | 0.629 |
| (−0.125, −0.25, 0.333) | −0.821 | −0.797 | −0.757 | −0.471 | −0.314 | −0.056 | 0.023 | 0.681 |
| (0.438, 0.25, 0.5) | −0.688 | −0.588 | −0.146 | −0.023 | 0.344 | 0.354 | 0.490 | 0.539 |
| (0.375, 0.125, 0.333) | −0.696 | −0.353 | −0.239 | 0.024 | 0.058 | 0.184 | 0.288 | 0.540 |
| (0.125, −0.25, 0.333) | −0.823 | −0.798 | −0.757 | −0.493 | −0.417 | −0.033 | 0.024 | 0.645 |
| (−0.375, 0.375, 0.333) | −0.704 | −0.355 | −0.259 | 0.025 | 0.079 | 0.177 | 0.289 | 0.476 |
| (0, 0.5, 0.333) | −0.872 | −0.793 | −0.734 | −0.559 | −0.319 | 0.025 | 0.091 | 0.183 |
| (0.438, 0, 0.167) | −0.405 | −0.351 | −0.120 | −0.026 | 0.113 | 0.290 | 0.436 | 0.838 |
| (−0.188, 0.125, 0.167) | −0.846 | −0.786 | −0.758 | −0.654 | 0.026 | 0.131 | 0.361 | 0.525 |
| (0.125, 0.375, 0.333) | −0.819 | −0.802 | −0.754 | −0.474 | −0.115 | −0.029 | 0.026 | 0.066 |
| (0.125, −0.125, 0.333) | −0.820 | −0.799 | −0.757 | −0.473 | −0.302 | −0.057 | 0.026 | 0.662 |
| (0.375, −0.125, 0.333) | −0.702 | −0.353 | −0.251 | 0.026 | 0.069 | 0.181 | 0.286 | 0.452 |
| (0.438, 0.375, 0.167) | −0.402 | −0.339 | −0.130 | −0.027 | 0.103 | 0.294 | 0.522 | 0.741 |
| (−0.125, 0.25, 0.333) | −0.820 | −0.800 | −0.753 | −0.472 | −0.102 | −0.029 | 0.027 | 0.063 |
| (0.125, 0, 0.5) | −0.818 | −0.770 | −0.567 | −0.363 | −0.253 | −0.240 | 0.028 | 0.323 |
| (−0.188, −0.125, 0.167) | −0.843 | −0.783 | −0.753 | −0.653 | 0.029 | 0.289 | 0.378 | 0.541 |
| (0.375, 0, 0.333) | −0.699 | −0.352 | −0.245 | 0.029 | 0.065 | 0.182 | 0.294 | 0.472 |
| (0, −0.25, 0.333) | −0.872 | −0.792 | −0.734 | −0.557 | −0.318 | −0.029 | 0.183 | 0.671 |
| (−0.375, −0.25, 0.333) | −0.698 | −0.354 | −0.242 | 0.029 | 0.065 | 0.180 | 0.289 | 0.530 |
| (−0.375, 0.5, 0.333) | −0.704 | −0.353 | −0.255 | 0.031 | 0.077 | 0.177 | 0.294 | 0.451 |
| (0.125, 0, 0) | −0.870 | −0.798 | −0.762 | −0.677 | 0.033 | 0.295 | 0.442 | 0.537 |
| (0.25, 0.5, 0.167) | −0.723 | −0.664 | −0.550 | −0.514 | −0.179 | 0.033 | 0.478 | 0.615 |
| (−0.375, −0.375, 0.333) | −0.701 | −0.353 | −0.248 | 0.034 | 0.073 | 0.178 | 0.299 | 0.466 |
| (0.125, 0, 0.167) | −0.879 | −0.809 | −0.762 | −0.623 | −0.035 | 0.210 | 0.341 | 0.435 |
| (−0.188, 0, 0.167) | −0.845 | −0.785 | −0.755 | −0.654 | 0.035 | 0.391 | 0.422 | 0.479 |
| (0.188, 0.125, 0.167) | −0.846 | −0.783 | −0.753 | −0.657 | 0.035 | 0.404 | 0.427 | 0.502 |
| (−0.438, 0.5, 0.167) | −0.406 | −0.357 | −0.119 | −0.035 | 0.119 | 0.287 | 0.425 | 0.876 |
| (0.188, 0.25, 0.167) | −0.847 | −0.784 | −0.756 | −0.658 | 0.036 | 0.262 | 0.359 | 0.494 |
| (0.438, −0.125, 0.167) | −0.404 | −0.358 | −0.123 | −0.036 | 0.115 | 0.291 | 0.425 | 0.892 |
| (0.125, 0, 0.333) | −0.817 | −0.801 | −0.756 | −0.468 | −0.082 | −0.037 | 0.044 | 0.360 |
| (−0.438, 0, 0.167) | −0.402 | −0.341 | −0.132 | −0.038 | 0.110 | 0.291 | 0.522 | 0.727 |
| (−0.062, −0.25, 0.333) | −0.859 | −0.796 | −0.740 | −0.494 | −0.355 | −0.038 | 0.139 | 0.662 |
| (−0.188, −0.375, 0.167) | −0.840 | −0.783 | −0.755 | −0.652 | −0.270 | 0.039 | 0.380 | 0.889 |
| (0.188, −0.25, 0.333) | −0.792 | −0.737 | −0.718 | −0.588 | −0.304 | −0.130 | −0.039 | 0.698 |
| (−0.125, −0.125, 0.333) | −0.819 | −0.799 | −0.756 | −0.466 | −0.091 | −0.045 | 0.039 | 0.378 |
| (−0.188, 0.5, 0.167) | −0.840 | −0.783 | −0.758 | −0.652 | −0.370 | 0.040 | 0.437 | 0.816 |
| (0, 0, 0.333) | −0.872 | −0.790 | −0.734 | −0.319 | −0.134 | −0.040 | 0.064 | 0.185 |
| (−0.312, 0.25, 0) | −0.533 | −0.486 | −0.382 | −0.185 | −0.152 | 0.041 | 0.379 | 0.881 |
| (0.188, −0.25, 0.167) | −0.842 | −0.781 | −0.755 | −0.655 | −0.326 | 0.041 | 0.400 | 0.884 |
| (0.188, 0.25, 0.5) | −0.744 | −0.704 | −0.588 | −0.434 | −0.403 | −0.391 | 0.041 | 0.732 |

For the density VASP printed:

```
       N       E                     dE             d eps       ncg     rms          rms(c)
DAV:   1    -0.589579347075E+03   -0.58958E+03   -0.42132E+00 16612   0.160E+01    0.372E+00
DAV:   2    -0.589874229114E+03   -0.29488E+00   -0.41708E+00 20024   0.217E+01    0.593E+00
DAV:   3    -0.589355629918E+03    0.51860E+00   -0.21940E+00 19184   0.130E+01    0.172E+00
DAV:   4    -0.589381615513E+03   -0.25986E-01   -0.26332E-01 18648   0.340E+00    0.151E+00
DAV:   5    -0.589378535430E+03    0.30801E-02   -0.36888E-02 18360   0.192E+00    0.921E-01
DAV:   6    -0.589378136837E+03    0.39859E-03   -0.10872E-02 18752   0.751E-01    0.189E-01
DAV:   7    -0.589378337144E+03   -0.20031E-03   -0.39561E-03 19400   0.776E-01    0.161E-01
DAV:   8    -0.589378119924E+03    0.21722E-03   -0.16339E-03 16440   0.457E-01    0.863E-02
DAV:   9    -0.589378137472E+03   -0.17548E-04   -0.38539E-04 11696   0.209E-01    0.602E-02
DAV:  10    -0.589378173883E+03   -0.36411E-04   -0.27768E-04 10400   0.155E-01    0.340E-02
DAV:  11    -0.589378183636E+03   -0.97536E-05   -0.52857E-05  7224   0.805E-02    0.152E-02
DAV:  12    -0.589378188557E+03   -0.49206E-05   -0.28480E-05  7208   0.516E-02    0.929E-03
DAV:  13    -0.589378188933E+03   -0.37576E-06   -0.20300E-05  7200   0.452E-02
   1 F= -.58937819E+03 E0= -.58935295E+03  d E =-.504842E-01
```

### The Fermi surface

Counting the electrons on the fine mesh at 300 K puts the Fermi level +3 meV from VASP's. The sheets are:

| Band | Share of the zone filled | States per eV and cell | Speed (10⁶ m/s) | Width (eV) |
| --- | --- | --- | --- | --- |
| 115 | 0.992 | 0.446 | 0.23 | 0.79 |
| 116 | 0.902 | 2.34 | 0.36 | 0.76 |
| 117 | 0.706 | 2.37 | 0.37 | 1.04 |
| 118 | 0.297 | 2.55 | 0.51 | 0.90 |
| 119 | 0.092 | 1.37 | 0.48 | 1.01 |
| 120 | 0.013 | 0.313 | 0.47 | 1.02 |

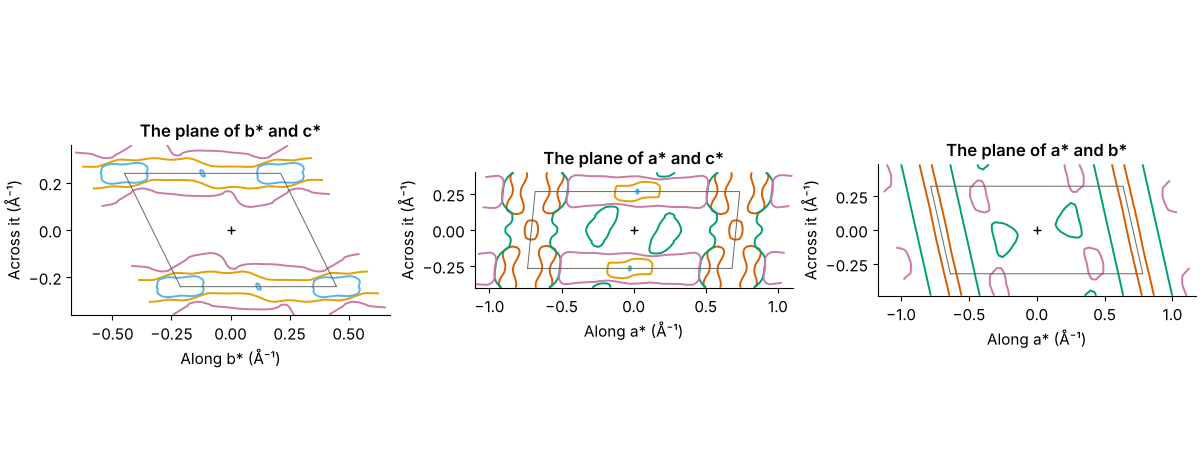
The Fermi surface of Fr3Pd5 (S116), cut by three planes through Γ, which the cross marks. The grey outline is one cell of the reciprocal lattice, whose a*, b* and c* lie along the Cartesian directions (0.98, −0.19, 0.08), (−0.01, 0.92, −0.38) and (0.01, −0.06, 1.00). Colours tell the bands apart.

### Conduction

With one time τ between collisions, σ/τ = e² ∑ vv (−∂f/∂E) over a unit volume. At 300 K, in 10¹⁹ S/(m s), it is:

```
   18.008     0.160    -0.060
    0.160     6.778     8.241
   -0.060     8.241    23.612
```

Each principal value gives a plasma energy ħ√(σ/τε₀). With one free path λ instead, σ/λ is the same sum with each term over its speed. In 10¹⁴ S/m² it is:

```
    4.374     0.040    -0.007
    0.040     1.422     1.558
   -0.007     1.558     4.540
```

6 bands cross the Fermi level, with 0.59 states per eV and atom and a root mean square speed of 0.42×10⁶ m/s. The unscreened plasma energies along the principal axes are 1.3, 3.0 and 3.6 eV. The product of the resistivity and the free path is 29×10⁻¹⁶ Ω m², the inverse of the mean σ/λ, which is for grains side by side.

| T (K) | Fermi level (meV) | States per eV and atom | σ/τ (S/(m s)) | σ/τ on the coarser mesh | S (μV/K) | S on the coarser mesh |
| --- | --- | --- | --- | --- | --- | --- |
| 300 | +3 | 0.591 | 1.61×10²⁰ | 1.02×10²⁰ | +3.1 | −2.2 |
| 600 | +6 | 0.575 | 1.62×10²⁰ | 1.05×10²⁰ | +5.0 | −7.3 |
| 900 | +10 | 0.567 | 1.63×10²⁰ | 1.08×10²⁰ | +4.8 | −9.7 |

### Limits

Two bands touch within 0.1 eV of the Fermi level. The Fourier series rounds that crossing, which tends to make the density of states too high and the speeds too low. Spin–orbit coupling, which is strong on Fr, may split bands and reshape the sheets. A mesh twice as coarse, on the same density, changes the mean σ/τ by 37%, and a Fourier series smooths the places where bands cross. Spin–orbit coupling is left out. The time between collisions wasn't calculated, since that needs the coupling to phonons, so no resistivity is predicted. One time for all carriers often gives a metal's Seebeck coefficient the wrong sign.

